# Simulated properties of YbVPSe2NO13, polymorph S15

The nominal charges in YbVPSe2NO13 are Yb +3, V +5, P +5, Se +4, N +5 and O -2. A structure search gave the polymorphs and their orderings their names. “The learned potential” is the interatomic potential of that search. Our DFT code, like VASP, is a plane-wave DFT code. r²SCAN+EpsX is a hybrid whose share of exact exchange is set by the crystal's calculated ε∞. These logs supplement a report on the compound, whose other calculations supply the inputs that aren't derived here.

S15, an ordered state, as relaxed in r²SCAN+rVV10 with no U, in fractional coordinates:
P1; a 5.117, b 7.008, c 7.077, α 83.7, β 76.5, γ 69.0
Yb 0.576 0.128 0.752
V 0.697 0.737 0.092
P 0.027 0.880 0.340
Se 0.316 0.684 0.782
Se 0.559 0.229 0.245
N 0.961 0.357 0.642
O 0.766 0.362 0.557
O 0.958 0.922 0.553
O 0.404 0.458 0.898
O 0.448 0.128 0.459
O 0.829 0.499 0.068
O 0.023 0.215 0.770
O 0.342 0.760 0.263
O 0.848 0.759 0.299
O 0.082 0.481 0.601
O 0.495 0.818 0.871
O 0.977 0.818 0.920
O 0.949 0.090 0.219
O 0.513 0.089 0.084
Yb has 8 O at 2.24–2.64 Å; V has 5 O at 1.57–2.00 Å, not counting any longer bonds; P has 4 O at 1.50–1.59 Å; Se has 3 O at 1.66–1.85 Å; N has 3 O at 1.22–1.27 Å.
By those neighbours, the Yb polyhedra share corners with one another and form chains; no two V share an anion; no two P share an anion; no two Se share an anion; no two N share an anion. All the bonds between cations and anions together form a three-dimensional network.

A calculation below may use another cell or other axes, or relax the structure again.

## Magnetism of YbVPSe2NO13, polymorph S15

These runs look for the magnetic ground state. They fix a Hubbard U, try several fillings of the open shells, and go on to compare spin orders where there are any to compare.

Starting structure, polymorph S15, as r²SCAN+rVV10 relaxed it
atoms  volume (Å³ an atom)
19     12.121

Our DFT code, linear response in r²SCAN+U, polymorph S15, in a first state, with U in = Yb 4.0 eV, cell repeated 2×1×1
Crystal: 38 atoms, lattice volume = 460.597 Å³
Yb (atom 18 and its equivalents): n₀ = 12.9976, χ₀ = -0.0253 eV⁻¹, χ = -0.0244 eV⁻¹, U = 1.482 eV

Mean energy of the shell's filled levels (eV), polymorph S15, and the U at which r²SCAN+U meets HSE06: U in + (HSE06 − at U in) / (at U in + 1 − at U in)
element  measured from                      HSE06   at U in  at U in + 1  U (eV)
Yb       the mean of the filled O p levels  -1.122  -1.123   -1.739       4.0

Our DFT code, linear response in r²SCAN+U, polymorph S15, in the lowest state of the search below, with U in = Yb 4.0 eV, cell repeated 2×1×1
Crystal: 38 atoms, lattice volume = 460.597 Å³
Yb (atom 18 and its equivalents): n₀ = 12.9976, χ₀ = -0.0253 eV⁻¹, χ = -0.0244 eV⁻¹, U = 1.482 eV

Mean energy of the shell's filled levels (eV), polymorph S15, and the U at which r²SCAN+U meets HSE06: U in + (HSE06 − at U in) / (at U in + 1 − at U in)
element  measured from                      HSE06   at U in  at U in + 1  U (eV)
Yb       the mean of the filled O p levels  -1.122  -1.114   -1.735       4.01

U by element, polymorph S15. The U used comes from the state before the last search, as the mean over that element's sites, and the last column is how far it moves when recalculated in that search's lowest state
element  U used (eV)  from              change (eV)
Yb       4.0          matched to HSE06  0.01

Occupation-matrix control in r²SCAN+U, polymorph S15, Yb with 13 electrons: 11 of 11 starts converged (its two orbital bases give 11 distinct high-spin fillings), and the lowest 10 are listed.

start                                                                                     above lowest (eV an ion)  gap (eV)  moments (μB)
↑ z3 xz2 yz2 z(x2-y2) xyz x(x2-3y2) y(3x2-y2), ↓ z3 xz2 yz2 z(x2-y2) xyz x(x2-3y2)        0.0000                    1.72      Yb +0.98
↑ x3 y3 z3 x(y2-z2) y(z2-x2) z(x2-y2) xyz, ↓ x3 y3 x(y2-z2) y(z2-x2) z(x2-y2) xyz         0.0000                    1.72      Yb +0.98
↑ z3 xz2 yz2 z(x2-y2) xyz x(x2-3y2) y(3x2-y2), ↓ z3 xz2 yz2 z(x2-y2) xyz y(3x2-y2)        0.0000                    1.72      Yb +0.98
↑ x3 y3 z3 x(y2-z2) y(z2-x2) z(x2-y2) xyz, ↓ x3 y3 z3 x(y2-z2) y(z2-x2) z(x2-y2)          0.0015                    1.71      Yb +0.98
↑ z3 xz2 yz2 z(x2-y2) xyz x(x2-3y2) y(3x2-y2), ↓ z3 xz2 z(x2-y2) xyz x(x2-3y2) y(3x2-y2)  0.0692                    1.65      Yb +0.99
↑ x3 y3 z3 x(y2-z2) y(z2-x2) z(x2-y2) xyz, ↓ x3 y3 z3 x(y2-z2) z(x2-y2) xyz               0.0696                    1.66      Yb +0.99
↑ z3 xz2 yz2 z(x2-y2) xyz x(x2-3y2) y(3x2-y2), ↓ z3 yz2 z(x2-y2) xyz x(x2-3y2) y(3x2-y2)  0.0705                    1.66      Yb +0.99
↑ x3 y3 z3 x(y2-z2) y(z2-x2) z(x2-y2) xyz, ↓ x3 y3 z3 y(z2-x2) z(x2-y2) xyz               0.0716                    1.65      Yb +0.99
↑ x3 y3 z3 x(y2-z2) y(z2-x2) z(x2-y2) xyz, ↓ x3 y3 z3 x(y2-z2) y(z2-x2) xyz               0.0905                    1.62      Yb +0.99
↑ x3 y3 z3 x(y2-z2) y(z2-x2) z(x2-y2) xyz, ↓ y3 z3 x(y2-z2) y(z2-x2) z(x2-y2) xyz         0.2225                    1.41      Yb +0.99

Our DFT code, U-ramping in r²SCAN+U, polymorph S15 (some columns)
ramp step   1: up U = 0.0000 eV  F+E_penalty+E_count = -36212.11259898 eV  (n_scf = 62, accepted)
ramp step   2: up U = 0.2500 eV  F+E_penalty+E_count = -36212.09565578 eV  (n_scf = 22, accepted)
ramp step   3: up U = 0.5000 eV  F+E_penalty+E_count = -36212.07940382 eV  (n_scf = 20, accepted)
ramp step   4: up U = 1.0000 eV  F+E_penalty+E_count = -36212.04890275 eV  (n_scf = 27, accepted)
ramp step   5: up U = 1.5000 eV  F+E_penalty+E_count = -36212.02095002 eV  (n_scf = 30, accepted)
ramp step   6: up U = 2.2500 eV  F+E_penalty+E_count = -36211.98338569 eV  (n_scf = 33, accepted)
ramp step   7: up U = 3.0000 eV  F+E_penalty+E_count = -36211.95035078 eV  (n_scf = 35, accepted)
ramp step   8: up U = 3.7500 eV  F+E_penalty+E_count = -36211.92099878 eV  (n_scf = 36, accepted)
ramp step   9: up U = 4.0000 eV  F+E_penalty+E_count = -36211.91189656 eV  (n_scf = 24, accepted)

The routes to the ground state at that U, polymorph S15. Each is named for its start, which the run is free to leave. The fillings tried have the nominal charge's count of electrons, or one within an electron of it. Where none of them beat the state that the search began with, an element's lowest filling is that state's
route                          E (eV)        gap (eV)  moments (μB)
lowest of all                  -36211.9119   1.716     Yb +0.98
each element's lowest filling  -36211.91189  1.712     Yb +0.98
Our code's search              -36211.91188  1.717     Yb +0.98
U-ramping                      -36211.9119   1.716     Yb +0.98

Unlike fillings after relaxation of the cell and atoms in r²SCAN+U+D4, polymorph S15. The spin orders are calculated on filling 2
state      atoms  volume (Å³ an atom)  space group  E (eV)        gap (eV)  moments (μB)
filling 1  19     12.186               P1           -36213.36575  1.71      Yb +0.98
filling 2  19     12.185               P1           -36213.36582  1.712     Yb +0.98

The primitive cell to which the supercells and wavevectors below refer, and its spins, polymorph S15
a =   5.1262  -0.0023  -0.0045  (Å; length 5.126)
b =   2.5174   6.5534  -0.0145  (Å; length 7.020)
c =   1.6445   0.1856   6.8885  (Å; length 7.084)
element  fractional position   moment (μB)
Yb       0.5786 0.1270 0.7525  +0.98

Collinear spin orders in r²SCAN+U, polymorph S15, with the occupation matrices held (which in tests changed such energies by up to about a third): the lowest 14 of 14, each against parallel spins in its own supercell (rows of the matrix on the primitive cell)
supercell    spins  above parallel (meV a primitive cell)  gap (eV)
101/011/002  ud     -0.014                                 1.74
100/011/002  ud     -0.012                                 1.73
101/021/002  uudd   -0.012                                 1.74
100/021/002  uudd   -0.010                                 1.73
101/010/002  ud     -0.010                                 1.73
102/012/004  uudd   -0.010                                 1.74
100/010/002  ud     -0.008                                 1.72
100/012/004  uudd   -0.008                                 1.72
110/020/001  ud     -0.006                                 1.74
102/010/004  uudd   -0.006                                 1.74
100/020/001  ud     -0.004                                 1.73
120/040/001  uudd   -0.004                                 1.73
100/030/001  uud    -0.003                                 1.72
200/010/001  ud     -0.002                                 1.73

The order that is called the lowest from here on, polymorph S15
uu in 100/010/002
It lies 0.014 meV a primitive cell above ud in 101/011/002, and is taken because a near-tie goes to the earlier supercell in a fixed list, and to parallel spins.

Heisenberg fit, E = −Σ J s·s′ over pairs of unit spins within 8.2 Å, polymorph S15: 14 orders, rms energy 0.008 meV, rms miss of an order that is left out 0.000 meV
pair   distance (Å)  pairs a cell  J (meV)  error (meV)
Yb–Yb  5.13–5.13     1             -0.001   0.000
Yb–Yb  7.02–7.02     1             -0.002   0.000
Yb–Yb  7.06–7.06     1             0.000    0.000
Yb–Yb  7.08–7.08     1             -0.004   0.000
Yb–Yb  7.72–7.72     1             -0.000   0.000

Our DFT code, HSE06, polymorph S15, the lowest order, run in supercell 100/010/002
Crystal: 38 atoms, lattice volume = 463.025 Å³
Magnetization: 2.0000 μB (158.0000 up, 156.0000 down)
Absolute magnetization: 2.0564 μB (∫|ρ↑−ρ↓|, with the PAW one-centre terms)
E sigma→0 (E₀):  -72312.268215 eV

Our DFT code, HSE06, polymorph S15, a rival (ud in 100/010/002), run in supercell 100/010/002
Crystal: 38 atoms, lattice volume = 463.025 Å³
Magnetization: 0.0000 μB (157.0000 up, 157.0000 down)
Absolute magnetization: 2.0542 μB (∫|ρ↑−ρ↓|, with the PAW one-centre terms)
E sigma→0 (E₀):  -72312.268225 eV

That rival above the lowest order, polymorph S15. It is the closest among the orders that fit one supercell with the lowest, kept their moments before the hybrid and differ from it in the fitted pairs' alignments. The hybrid's difference is rounded to a hundredth of a meV
functional  meV a primitive cell
r²SCAN+U    -0.008
HSE06       -0.000
other orders that lie below that rival in r²SCAN+U and weren't run in HSE06: 6, the nearest within 0.010 meV of the lowest

No Monte Carlo for polymorph S15, as the fit doesn't determine the couplings: the orders' rms energy is under a tenth of a meV
range of the orders' energies, a spin, over k_B (K): 0.159

The lowest order after its own relaxation in r²SCAN+U+D4, polymorph S15. A supercell has its own k-mesh, so this energy doesn't compare with the primitive cell's
state         atoms  volume (Å³ an atom)  space group  E (eV)        gap (eV)  moments (μB)
lowest order  38     12.188               P1           -72426.73792  1.719     Yb +0.98,+0.98



Our DFT code, the run with spin–orbit coupling, polymorph S15. Fully relativistic potentials give this energy a zero of its own.
r²SCAN+U gives a shell that isn't half full too little orbital moment, in an f shell by several times, so its orbital and total moments here are unreliable
Magnetization: |M| = 1.8388 μB,  M = (+1.8388, -0.0005, +0.0018) μB
E sigma→0 (E₀):  -72360.042490 eV
--- Hubbard shell moments (per corrected site; Tr N in electrons; μ in μ_B) ---
  shell 0 (Yb): Tr N=12.9946  μ_S=(+0.8837, -0.0003, +0.0005)  μ_L=(+0.6186, -0.0039, +0.0005)  μ=(+1.5023, -0.0042, +0.0011)
  shell 1 (Yb): Tr N=12.9946  μ_S=(+0.8837, -0.0003, +0.0005)  μ_L=(+0.6186, -0.0039, +0.0005)  μ=(+1.5023, -0.0042, +0.0011)

Our DFT code, high-frequency dielectric tensor by linear response in HSE06, polymorph S15, and the hybrid's share of exact exchange
  3.817    0.060    0.019
  0.060    3.232    0.101
  0.019    0.101    3.300
3 / trace = 3 / 10.349 = 0.29
Our DFT code warned that the k-mesh looks too coarse for this response.

On the structure relaxed in r2SCAN+EpsX+D4, polymorph S15 (38 atoms, P1, 11.942 Å³ an atom). The gaps are between the points of a coarse k-mesh, and so are upper limits
method and order              E (eV)        gap (eV)  net moment (μB)  moments (μB)
r2SCAN+EpsX+D4, lowest order  -72394.2764   4.697     2.0              Yb +0.99,+0.99
HSE06+D4, lowest order        -72318.45858  3.366     2.0              Yb +0.98,+0.98

The lowest order's own cell after that relaxation, and its moments over 0.3 μB, polymorph S15
a =   5.0818   0.0202  -0.0056  (Å; length 5.082)
b =   2.5243   6.5234  -0.0286  (Å; length 6.995)
c =  -1.8226   0.3343  13.7104  (Å; length 13.835)
element  fractional position   moment (μB)
Yb       0.9478 0.1284 0.3762  +0.99
Yb       0.4478 0.1284 0.8762  +0.99

### Limits

An order is the lowest only among the collinear ones that were tried, and on the one state of the open shells that they started from. Any temperature is for classical spins with fitted couplings. For an open f shell that isn't half filled, those leave out the shell's large anisotropy, and the temperature is no prediction.

## Charges and bonding of YbVPSe2NO13 in polymorph S15

It is one ordered structure, in space group P1.

Bader's analysis divides space at the surfaces across which the electron density has no gradient, so that each nucleus has a basin. The basins were found in the density of all electrons, rebuilt from the projector-augmented waves, with the weights of Yu and Trinkle in critic2. The smooth valence density was then added up in them, since a grid can't resolve the cusps at the nuclei.

The cell has 19 atoms, and these vectors in Å, which fix the axes x, y and z and all fractional coordinates: a₁ = (5.1173, 0.0000, 0.0000); a₂ = (2.5159, 6.5413, 0.0000); a₃ = (1.6478, 0.1988, 6.8800). The density is that of r²SCAN+rVV10 in VASP at 600 eV, on a 5×4×4 mesh of k-points, and is tabulated on a grid of 80×108×108 points. A Hubbard U − J of 5.1 eV on the f shell of Yb is added, as calculated in VASP for this composition, chosen within the range tried to match HSE06's moment, and the structure is kept as it was relaxed, without a U and with the relaxation's own spins. The spins are parallel, as in the relaxation, which need not be the lowest order.

```
       N       E                     dE             d eps       ncg     rms          rms(c)
DAV:   1     0.212544737348E+04    0.21254E+04   -0.69106E+04 26862   0.633E+03
DAV:   2     0.270057342083E+03   -0.18554E+04   -0.16711E+04 28548   0.168E+03
DAV:   3    -0.203039214122E+03   -0.47310E+03   -0.44561E+03 29584   0.499E+02
DAV:   4    -0.265250043310E+03   -0.62211E+02   -0.60816E+02 27728   0.165E+02
DAV:   5    -0.271469573763E+03   -0.62195E+01   -0.61365E+01 29080   0.504E+01
DAV:   6    -0.273578096701E+03   -0.21085E+01   -0.20858E+01 30144   0.203E+01    0.133E+02
DAV:   7    -0.221494342411E+03    0.52084E+02   -0.12665E+01 27928   0.425E+01    0.101E+02
DAV:   8    -0.206281327602E+03    0.15213E+02   -0.15297E+01 29232   0.792E+01    0.736E+01
DAV:   9    -0.206775466337E+03   -0.49414E+00   -0.32477E+01 28960   0.175E+02    0.781E+01
DAV:  10    -0.208726986189E+03   -0.19515E+01   -0.99847E+00 26336   0.178E+01    0.529E+01
DAV:  11    -0.207359984709E+03    0.13670E+01   -0.13928E+00 29592   0.149E+01    0.488E+01
DAV:  12    -0.206198213321E+03    0.11618E+01   -0.39647E-01 29800   0.898E+00    0.462E+01
DAV:  13    -0.210950425879E+03   -0.47522E+01   -0.14887E+01 29376   0.724E+01    0.520E+01
DAV:  14    -0.207226309388E+03    0.37241E+01   -0.38069E+00 28296   0.254E+01    0.496E+01
DAV:  15    -0.206751997585E+03    0.47431E+00   -0.39786E-01 29184   0.121E+01    0.481E+01
DAV:  16    -0.205652736462E+03    0.10993E+01   -0.11884E+00 29000   0.183E+01    0.433E+01
DAV:  17    -0.204515647079E+03    0.11371E+01   -0.11708E+00 28304   0.253E+01    0.362E+01
DAV:  18    -0.204092123219E+03    0.42352E+00   -0.57447E-01 28184   0.157E+01    0.309E+01
DAV:  19    -0.204016748892E+03    0.75374E-01   -0.17290E-01 28248   0.459E+00    0.276E+01
DAV:  20    -0.203950145626E+03    0.66603E-01   -0.45007E-02 29496   0.320E+00    0.260E+01
DAV:  21    -0.203937136918E+03    0.13009E-01   -0.20785E-02 28992   0.239E+00    0.240E+01
DAV:  22    -0.203835727352E+03    0.10141E+00   -0.67167E-02 29824   0.576E+00    0.234E+01
DAV:  23    -0.203787735225E+03    0.47992E-01   -0.12675E-01 29568   0.609E+00    0.213E+01
DAV:  24    -0.203783861398E+03    0.38738E-02   -0.33075E-02 28208   0.223E+00    0.210E+01
DAV:  25    -0.203777978002E+03    0.58834E-02   -0.10812E-02 30216   0.149E+00    0.210E+01
DAV:  26    -0.203759083990E+03    0.18894E-01   -0.17398E-02 29544   0.399E+00    0.211E+01
DAV:  27    -0.203751456960E+03    0.76270E-02   -0.27399E-02 29272   0.469E+00    0.221E+01
DAV:  28    -0.203752830778E+03   -0.13738E-02   -0.12052E-02 29608   0.207E+00    0.235E+01
DAV:  29    -0.203753775208E+03   -0.94443E-03   -0.58862E-03 29448   0.410E-01    0.239E+01
DAV:  30    -0.203753679890E+03    0.95318E-04   -0.77102E-04 28144   0.174E-01    0.239E+01
DAV:  31    -0.203753523455E+03    0.15643E-03   -0.13213E-04 27648   0.109E-01    0.238E+01
DAV:  32    -0.203753297604E+03    0.22585E-03   -0.17867E-05 16224   0.166E-01    0.237E+01
DAV:  33    -0.203760150179E+03   -0.68526E-02   -0.29380E-03 28528   0.208E+00    0.250E+01
DAV:  34    -0.203759776267E+03    0.37391E-03   -0.65246E-04 27192   0.146E-01    0.250E+01
DAV:  35    -0.203759402722E+03    0.37354E-03   -0.10318E-04 28960   0.302E-01    0.249E+01
DAV:  36    -0.203759807009E+03   -0.40429E-03   -0.15004E-04 25616   0.616E-01    0.252E+01
DAV:  37    -0.203762902631E+03   -0.30956E-02   -0.64259E-04 28824   0.984E-01    0.259E+01
DAV:  38    -0.203763476990E+03   -0.57436E-03   -0.28320E-04 28944   0.164E-01    0.260E+01
DAV:  39    -0.203762880455E+03    0.59654E-03   -0.13082E-05 15896   0.125E-01    0.259E+01
DAV:  40    -0.203760004768E+03    0.28757E-02   -0.24199E-04 27832   0.592E-01    0.253E+01
DAV:  41    -0.203766791725E+03   -0.67870E-02   -0.10401E-03 27624   0.146E+00    0.266E+01
DAV:  42    -0.203769068573E+03   -0.22768E-02   -0.48911E-04 28700   0.405E-01    0.272E+01
DAV:  43    -0.203785402917E+03   -0.16334E-01   -0.34385E-03 28168   0.242E+00    0.303E+01
DAV:  44    -0.203789101121E+03   -0.36982E-02   -0.14421E-03 29256   0.638E-01    0.311E+01
DAV:  45    -0.203779480022E+03    0.96211E-02   -0.99540E-04 28508   0.106E+00    0.296E+01
DAV:  46    -0.203772371730E+03    0.71083E-02   -0.10295E-03 28584   0.868E-01    0.281E+01
DAV:  47    -0.203765419927E+03    0.69518E-02   -0.12451E-03 28848   0.859E-01    0.262E+01
DAV:  48    -0.203753737747E+03    0.11682E-01   -0.31435E-03 28896   0.175E+00    0.225E+01
DAV:  49    -0.203739159190E+03    0.14579E-01   -0.19006E-02 28600   0.462E+00    0.144E+01
DAV:  50    -0.203741326423E+03   -0.21672E-02   -0.16624E-02 29040   0.212E+00    0.123E+01
DAV:  51    -0.203743348666E+03   -0.20222E-02   -0.46929E-03 29864   0.655E-01    0.121E+01
DAV:  52    -0.203758214395E+03   -0.14866E-01   -0.22192E-02 28552   0.494E+00    0.119E+01
DAV:  53    -0.203760806349E+03   -0.25920E-02   -0.11143E-02 27664   0.880E-01    0.123E+01
DAV:  54    -0.203761293998E+03   -0.48765E-03   -0.10587E-03 30096   0.240E-01    0.125E+01
DAV:  55    -0.203761376587E+03   -0.82589E-04   -0.13395E-04 26968   0.736E-02    0.125E+01
DAV:  56    -0.203761338684E+03    0.37903E-04   -0.12966E-05 15232   0.311E-02    0.125E+01
DAV:  57    -0.203763723604E+03   -0.23849E-02   -0.10704E-03 28944   0.927E-01    0.126E+01
DAV:  58    -0.203767166349E+03   -0.34427E-02   -0.14513E-03 28216   0.762E-01    0.127E+01
DAV:  59    -0.203765065506E+03    0.21008E-02   -0.11792E-03 28616   0.974E-01    0.125E+01
DAV:  60    -0.203766773793E+03   -0.17083E-02   -0.12252E-03 28736   0.276E-01    0.124E+01
DAV:  61    -0.203769407437E+03   -0.26336E-02   -0.32282E-04 28136   0.436E-01    0.127E+01
DAV:  62    -0.203771197895E+03   -0.17905E-02   -0.30943E-04 28832   0.417E-01    0.131E+01
DAV:  63    -0.203772990081E+03   -0.17922E-02   -0.19801E-04 28776   0.426E-01    0.135E+01
DAV:  64    -0.203777261405E+03   -0.42713E-02   -0.45250E-04 27800   0.104E+00    0.142E+01
DAV:  65    -0.203779136900E+03   -0.18755E-02   -0.49282E-04 28984   0.305E-01    0.146E+01
DAV:  66    -0.203780992022E+03   -0.18551E-02   -0.12694E-04 28520   0.255E-01    0.148E+01
DAV:  67    -0.203780214830E+03    0.77719E-03   -0.18400E-04 28584   0.233E-01    0.148E+01
DAV:  68    -0.203776984785E+03    0.32300E-02   -0.28520E-04 28968   0.423E-01    0.143E+01
DAV:  69    -0.203773318408E+03    0.36664E-02   -0.42957E-04 27824   0.474E-01    0.137E+01
DAV:  70    -0.203773178279E+03    0.14013E-03   -0.12471E-04 24688   0.677E-02    0.137E+01
DAV:  71    -0.203773518647E+03   -0.34037E-03   -0.35856E-06 10232   0.123E-01    0.137E+01
DAV:  72    -0.203800250937E+03   -0.26732E-01   -0.10624E-02 28024   0.421E+00    0.173E+01
DAV:  73    -0.203807642067E+03   -0.73911E-02   -0.55507E-03 27864   0.855E-01    0.180E+01
DAV:  74    -0.203808154145E+03   -0.51208E-03   -0.60633E-04 30136   0.739E-01    0.183E+01
DAV:  75    -0.203806976122E+03    0.11780E-02   -0.69194E-04 29696   0.315E-01    0.181E+01
DAV:  76    -0.203803758786E+03    0.32173E-02   -0.41814E-04 28128   0.474E-01    0.174E+01
DAV:  77    -0.203745389552E+03    0.58369E-01   -0.12054E-01 27752   0.115E+01    0.563E+00
DAV:  78    -0.203747633265E+03   -0.22437E-02   -0.37842E-02 23736   0.111E+00    0.505E+00
DAV:  79    -0.203748126445E+03   -0.49318E-03   -0.34479E-03 30184   0.586E-01    0.509E+00
DAV:  80    -0.203748447658E+03   -0.32121E-03   -0.44537E-04 28888   0.585E-01    0.506E+00
DAV:  81    -0.203751794127E+03   -0.33465E-02   -0.11268E-03 26288   0.175E+00    0.572E+00
DAV:  82    -0.203752347261E+03   -0.55313E-03   -0.50790E-03 29432   0.159E+00    0.575E+00
DAV:  83    -0.203751110108E+03    0.12372E-02   -0.19745E-03 28304   0.985E-01    0.639E+00
DAV:  84    -0.203752821594E+03   -0.17115E-02   -0.67530E-04 28592   0.468E-01    0.706E+00
DAV:  85    -0.203750502914E+03    0.23187E-02   -0.58212E-04 28080   0.468E-01    0.664E+00
DAV:  86    -0.203749459571E+03    0.10433E-02   -0.46867E-04 28696   0.378E-01    0.649E+00
DAV:  87    -0.203746951270E+03    0.25083E-02   -0.77680E-04 28640   0.925E-01    0.574E+00
DAV:  88    -0.203745261063E+03    0.16902E-02   -0.11982E-03 28352   0.638E-01    0.543E+00
DAV:  89    -0.203743569095E+03    0.16920E-02   -0.11438E-03 28760   0.615E-01    0.477E+00
DAV:  90    -0.203743989541E+03   -0.42045E-03   -0.51049E-04 27680   0.375E-01    0.498E+00
DAV:  91    -0.203744394690E+03   -0.40515E-03   -0.35790E-04 27952   0.264E-01    0.518E+00
DAV:  92    -0.203744407867E+03   -0.13177E-04   -0.58709E-04 28288   0.692E-01    0.476E+00
DAV:  93    -0.203743641792E+03    0.76608E-03   -0.22875E-04 28688   0.321E-01    0.446E+00
DAV:  94    -0.203744526137E+03   -0.88435E-03   -0.24757E-04 28208   0.447E-01    0.450E+00
DAV:  95    -0.203742484555E+03    0.20416E-02   -0.22988E-03 29416   0.129E+00    0.532E+00
DAV:  96    -0.203742098881E+03    0.38567E-03   -0.20113E-03 27568   0.760E-01    0.552E+00
DAV:  97    -0.203733416633E+03    0.86822E-02   -0.31749E-02 27952   0.510E+00    0.364E+00
DAV:  98    -0.203734378387E+03   -0.96175E-03   -0.10967E-02 28416   0.155E+00    0.304E+00
DAV:  99    -0.203735253297E+03   -0.87491E-03   -0.45831E-03 29152   0.120E+00    0.165E+00
DAV: 100    -0.203736044672E+03   -0.79138E-03   -0.11528E-03 28512   0.124E+00    0.157E+00
DAV: 101    -0.203736644213E+03   -0.59954E-03   -0.21059E-03 28528   0.126E+00    0.166E+00
DAV: 102    -0.203737204587E+03   -0.56037E-03   -0.72741E-04 28616   0.118E+00    0.121E+00
DAV: 103    -0.203737307005E+03   -0.10242E-03   -0.60151E-04 29160   0.241E-01    0.145E+00
DAV: 104    -0.203737374686E+03   -0.67681E-04   -0.11675E-04 29240   0.235E-01    0.162E+00
DAV: 105    -0.203737376582E+03   -0.18957E-05   -0.18988E-04 26352   0.646E-01    0.134E+00
DAV: 106    -0.203737452861E+03   -0.76279E-04   -0.22977E-04 29424   0.424E-01    0.119E+00
DAV: 107    -0.203737576550E+03   -0.12369E-03   -0.19301E-04 29784   0.440E-01    0.743E-01
DAV: 108    -0.203737686567E+03   -0.11002E-03   -0.45568E-05 21144   0.445E-01    0.597E-01
DAV: 109    -0.203737947198E+03   -0.26063E-03   -0.17283E-04 25136   0.993E-01    0.492E-01
DAV: 110    -0.203738054050E+03   -0.10685E-03   -0.22055E-04 29784   0.697E-01    0.234E-01
DAV: 111    -0.203738117701E+03   -0.63651E-04   -0.10768E-04 22832   0.285E-01    0.355E-01
DAV: 112    -0.203738124913E+03   -0.72123E-05   -0.76481E-05 24856   0.584E-02    0.391E-01
DAV: 113    -0.203738133979E+03   -0.90657E-05   -0.34341E-06 10528   0.590E-02    0.374E-01
DAV: 114    -0.203738135242E+03   -0.12629E-05   -0.26066E-06  9752   0.239E-02
   1 F= -.20373814E+03 E0= -.20373814E+03  d E =-.268664E-35  mag=     1.0000
```

This is critic2's table, with the atoms in order of atomic number. Volumes are in bohr³, each of 0.14818 Å³. The last column has the valence electrons in each basin, and the columns cp, ncp and mult, which label the sites, aren't used. Nor are Pop and Lap, the sums of the whole density and its Laplacian, which the cusps spoil.

```
* Integrated atomic properties
# Integrable properties 1 to 4
# Id   cp   ncp   Name  Z   mult     Volume            Pop             Lap          electrons
  1    1    1      N    7   --   3.34220260E+01  5.99992969E+00 -1.84892328E-02  4.01303191E+00
  2    2    2      O    8   --   8.83096341E+01  8.63663847E+00  5.95645656E-02  6.62777415E+00
  3    3    3      O    8   --   9.21118365E+01  9.45605080E+00 -1.27411846E+00  7.47526467E+00
  4    4    4      O    8   --   9.26153019E+01  9.09905998E+00  8.13914819E-02  7.09571400E+00
  5    5    5      O    8   --   9.21488099E+01  9.11223580E+00 -3.71321039E+00  7.11705547E+00
  6    6    6      O    8   --   9.81242636E+01  8.66255240E+00 -1.87067254E-01  6.67309846E+00
  7    7    7      O    8   --   8.58775560E+01  8.66508938E+00 -1.10731311E+01  6.63555025E+00
  8    8    8      O    8   --   9.94809095E+01  9.37388648E+00 -1.56054094E-01  7.38392386E+00
  9    9    9      O    8   --   9.58467799E+01  9.39244924E+00 -2.49359675E+00  7.35798693E+00
  10   10   10     O    8   --   8.95394118E+01  8.54875130E+00 -1.99663912E-02  6.54396026E+00
  11   11   11     O    8   --   8.90091751E+01  9.15087657E+00  1.21304292E+00  7.14644519E+00
  12   12   12     O    8   --   7.95874402E+01  9.03231187E+00  5.07029975E-01  7.05421488E+00
  13   13   13     O    8   --   9.11103825E+01  9.28718120E+00 -2.87946124E-01  7.28807581E+00
  14   14   14     O    8   --   8.61077118E+01  9.15973584E+00  8.98639095E-02  7.14435014E+00
  15   15   15     P    15  --   1.95119689E+01  1.17360848E+01  4.14043787E+00  1.24290700E+00
  16   16   16     V    23  --   4.45950290E+01  2.02693487E+01  1.32747437E-01  1.06891965E+01
  17   17   17     Se   34  --   9.37242081E+01  3.07007991E+01  1.58460485E-01  3.91329547E+00
  18   18   18     Se   34  --   9.89479496E+01  3.05523428E+01  2.72076284E-01  3.91461885E+00
  19   19   19     Yb   70  --   8.40614742E+01  6.90341918E+01  1.25689648E+01  2.16835359E+01
------------------------------------------------------------------------------------------------
  Sum                            1.55413187E+03  2.85869516E+02 -9.43245482E-13  1.37000000E+02
```

critic2 took 2.6 s, reading the grids included, with 16 threads (AMD EPYC).

The basins hold 137.000 of the cell's 137 valence electrons, and fill 230.30 of its 230.30 Å³. An atom's charge is the valence count that the calculation gives it, less the electrons N in its basin. Its radius is that of a sphere of the basin's volume.

The moments are sums of VASP's spin density in soft-edged spheres round the atoms, as large as can be without overlapping (radii Yb 1.02 Å). They miss the spin between the spheres, so they can lie below VASP's projected moments.

| Site | Atoms | Fractional position | Valence | N | Charge (e) | Volume (Å³) | Radius (Å) | Moment in a sphere (μB) |
| --- | --- | --- | --- | --- | --- | --- | --- | --- |
| Yb | 1 | 0.576 0.128 0.752 | 24 | 21.683 | +2.317 | 12.46 | 1.44 | +0.99 |
| V | 1 | 0.697 0.737 0.092 | 13 | 10.689 | +2.311 | 6.61 | 1.16 | 0.00 |
| P | 1 | 0.027 0.880 0.340 | 5 | 1.243 | +3.757 | 2.89 | 0.88 | 0.00 |
| Se1 | 1 | 0.316 0.684 0.782 | 6 | 3.913 | +2.087 | 13.89 | 1.49 | 0.00 |
| Se2 | 1 | 0.559 0.229 0.245 | 6 | 3.915 | +2.085 | 14.66 | 1.52 | 0.00 |
| N | 1 | 0.961 0.357 0.642 | 5 | 4.013 | +0.987 | 4.95 | 1.06 | 0.00 |
| O1 | 1 | 0.766 0.362 0.557 | 6 | 6.628 | -0.628 | 13.09 | 1.46 | 0.00 |
| O2 | 1 | 0.958 0.922 0.553 | 6 | 7.475 | -1.475 | 13.65 | 1.48 | 0.00 |
| O3 | 1 | 0.404 0.458 0.898 | 6 | 7.096 | -1.096 | 13.72 | 1.49 | 0.00 |
| O4 | 1 | 0.448 0.128 0.459 | 6 | 7.117 | -1.117 | 13.66 | 1.48 | 0.00 |
| O5 | 1 | 0.829 0.499 0.068 | 6 | 6.673 | -0.673 | 14.54 | 1.51 | 0.00 |
| O6 | 1 | 0.023 0.215 0.770 | 6 | 6.636 | -0.636 | 12.73 | 1.45 | 0.00 |
| O7 | 1 | 0.342 0.759 0.263 | 6 | 7.384 | -1.384 | 14.74 | 1.52 | 0.00 |
| O8 | 1 | 0.848 0.759 0.299 | 6 | 7.358 | -1.358 | 14.20 | 1.50 | 0.00 |
| O9 | 1 | 0.082 0.481 0.601 | 6 | 6.544 | -0.544 | 13.27 | 1.47 | 0.00 |
| O10 | 1 | 0.495 0.818 0.871 | 6 | 7.146 | -1.146 | 13.19 | 1.47 | 0.00 |
| O11 | 1 | 0.977 0.818 0.920 | 6 | 7.054 | -1.054 | 11.79 | 1.41 | 0.00 |
| O12 | 1 | 0.949 0.090 0.219 | 6 | 7.288 | -1.288 | 13.50 | 1.48 | 0.00 |
| O13 | 1 | 0.513 0.089 0.084 | 6 | 7.144 | -1.144 | 12.76 | 1.45 | 0.00 |

For an error bar the charges were found again in r²SCAN+U with lighter settings: 500 eV, a 2×2×2 mesh, a grid of 64×90×90 points and no rVV10.

```
* Integrated atomic properties
# Integrable properties 1 to 4
# Id   cp   ncp   Name  Z   mult     Volume            Pop             Lap          electrons
  1    1    1      N    7   --   3.33200331E+01  5.98898821E+00 -6.53044116E-02  4.00506992E+00
  2    2    2      O    8   --   8.83962212E+01  8.63006145E+00 -1.80625496E-01  6.63175679E+00
  3    3    3      O    8   --   9.20832193E+01  9.50720792E+00 -4.44868615E-01  7.46936700E+00
  4    4    4      O    8   --   9.25802402E+01  9.16539138E+00 -1.95558841E-03  7.09369034E+00
  5    5    5      O    8   --   9.20615819E+01  9.07027474E+00  1.72247486E+00  7.11580067E+00
  6    6    6      O    8   --   9.80145374E+01  8.90873945E+00 -2.62585430E-01  6.66532632E+00
  7    7    7      O    8   --   8.58081155E+01  8.57316482E+00 -4.19855232E+00  6.63674791E+00
  8    8    8      O    8   --   9.92769372E+01  9.35777267E+00  3.27986863E-01  7.37900878E+00
  9    9    9      O    8   --   9.58654247E+01  9.35158453E+00 -1.79463410E+00  7.35387286E+00
  10   10   10     O    8   --   8.95912361E+01  8.52985448E+00  2.73057345E-01  6.54665692E+00
  11   11   11     O    8   --   8.89649050E+01  9.08661378E+00  1.21149191E-01  7.14675096E+00
  12   12   12     O    8   --   7.94229116E+01  9.01788393E+00  2.20972973E-01  7.05129598E+00
  13   13   13     O    8   --   9.10081278E+01  9.30264226E+00 -1.19472224E-01  7.28377930E+00
  14   14   14     O    8   --   8.61386851E+01  9.13746559E+00 -9.43900705E-01  7.14424133E+00
  15   15   15     P    15  --   1.97677540E+01  1.09378969E+01  1.60778788E+00  1.26087777E+00
  16   16   16     V    23  --   4.47440178E+01  1.99685377E+01  4.26121683E-01  1.06991416E+01
  17   17   17     Se   34  --   9.37958387E+01  3.03503923E+01  1.36621032E-01  3.91652366E+00
  18   18   18     Se   34  --   9.91347259E+01  3.05819220E+01  3.27838840E-02  3.91824909E+00
  19   19   19     Yb   70  --   8.41573563E+01  6.28093261E+01  3.14294318E+00  2.16818380E+01
------------------------------------------------------------------------------------------------
  Sum                            1.55413187E+03  2.78275720E+02 -1.65867320E-12  1.36999995E+02
```

critic2 took 1.1 s, reading the grids included, with 16 threads (AMD EPYC).

Then they were found with those settings in the hybrid HSE06, with no U.

```
       N       E                     dE             d eps       ncg     rms          rms(c)
DAV:   1    -0.164620944290E+03   -0.16462E+03   -0.22265E+00  4384   0.248E+01    0.128E+01
DAV:   2    -0.164623519867E+03   -0.25756E-02   -0.51367E-01  4696   0.905E+00    0.139E+01
DAV:   3    -0.164634834125E+03   -0.11314E-01   -0.10503E-01  4962   0.419E+00    0.112E+01
DAV:   4    -0.164630114378E+03    0.47197E-02   -0.36918E-02  4568   0.222E+00    0.888E+00
DAV:   5    -0.164631148653E+03   -0.10343E-02   -0.10104E-02  3990   0.121E+00    0.667E+00
DAV:   6    -0.164630176702E+03    0.97195E-03   -0.39663E-03  2688   0.955E-01    0.516E+00
DAV:   7    -0.164629977530E+03    0.19917E-03   -0.18233E-03  2232   0.623E-01    0.389E+00
DAV:   8    -0.164629756685E+03    0.22084E-03   -0.51301E-04  1580   0.551E-01    0.292E+00
DAV:   9    -0.164629702793E+03    0.53892E-04   -0.74199E-04  1654   0.421E-01    0.220E+00
DAV:  10    -0.164629677270E+03    0.25524E-04   -0.39698E-04  1474   0.401E-01    0.166E+00
DAV:  11    -0.164629679773E+03   -0.25032E-05   -0.39692E-04  1492   0.356E-01    0.125E+00
DAV:  12    -0.164629721638E+03   -0.41865E-04   -0.61280E-04  1478   0.327E-01    0.959E-01
DAV:  13    -0.164629756654E+03   -0.35016E-04   -0.44750E-04  1436   0.323E-01    0.725E-01
DAV:  14    -0.164629782761E+03   -0.26107E-04   -0.30522E-04  1388   0.289E-01
   1 F= -.16462978E+03 E0= -.16462978E+03  d E =-.582459E-26  mag=     1.0000
```

```
* Integrated atomic properties
# Integrable properties 1 to 4
# Id   cp   ncp   Name  Z   mult     Volume            Pop             Lap          electrons
  1    1    1      N    7   --   3.30750000E+01  5.97760134E+00 -5.86315003E-02  3.99458393E+00
  2    2    2      O    8   --   8.87248403E+01  8.64046054E+00 -1.78577028E-01  6.64192258E+00
  3    3    3      O    8   --   9.21020994E+01  9.51622118E+00 -4.14842536E-01  7.47704672E+00
  4    4    4      O    8   --   9.29552507E+01  9.18910849E+00 -4.67125807E-03  7.11714936E+00
  5    5    5      O    8   --   9.24113923E+01  9.08943097E+00  1.69233332E+00  7.13437624E+00
  6    6    6      O    8   --   9.79500178E+01  8.91082585E+00 -2.33882189E-01  6.66943155E+00
  7    7    7      O    8   --   8.60485686E+01  8.58133212E+00 -4.15236630E+00  6.64492588E+00
  8    8    8      O    8   --   9.93342450E+01  9.36994209E+00  3.29271892E-01  7.39147388E+00
  9    9    9      O    8   --   9.59536399E+01  9.36351441E+00 -1.74743742E+00  7.36588232E+00
  10   10   10     O    8   --   8.98581565E+01  8.53488885E+00  2.71097362E-01  6.55169110E+00
  11   11   11     O    8   --   8.92355653E+01  9.11077628E+00  1.04708044E-01  7.17066984E+00
  12   12   12     O    8   --   7.96909625E+01  9.04491995E+00  1.90987928E-01  7.07847138E+00
  13   13   13     O    8   --   9.11937324E+01  9.31335147E+00 -1.32605739E-01  7.29410554E+00
  14   14   14     O    8   --   8.63812446E+01  9.15774043E+00 -9.13530001E-01  7.16402868E+00
  15   15   15     P    15  --   1.98033656E+01  1.09471330E+01  1.55594847E+00  1.27130828E+00
  16   16   16     V    23  --   4.44814609E+01  1.99051312E+01  4.26515506E-01  1.06304994E+01
  17   17   17     Se   34  --   9.29084879E+01  3.03059022E+01  1.40940832E-01  3.87339134E+00
  18   18   18     Se   34  --   9.81534860E+01  3.05375449E+01  3.10728650E-02  3.87539294E+00
  19   19   19     Yb   70  --   8.38703529E+01  6.27804004E+01  3.09366775E+00  2.16536441E+01
------------------------------------------------------------------------------------------------
  Sum                            1.55413187E+03  2.78276226E+02  2.25730545E-12  1.36999995E+02
```

The error bar is the root of the sum of the squares of the two changes in each element's mean. It covers the settings and the choice between these two functionals, and not the choice of how to divide space.

| Element | First run (e) | Lighter settings (e) | HSE06 (e) | ± |
| --- | --- | --- | --- | --- |
| Yb | +2.317 | +2.318 | +2.346 | 0.028 |
| V | +2.311 | +2.301 | +2.370 | 0.069 |
| P | +3.757 | +3.739 | +3.729 | 0.021 |
| Se | +2.086 | +2.083 | +2.126 | 0.043 |
| N | +0.987 | +0.995 | +1.005 | 0.013 |
| O | -1.042 | -1.040 | -1.054 | 0.014 |

Hirshfeld's rule divides space otherwise. It shares the density at each point among the atoms in proportion to their free, neutral densities, and usually gives smaller charges. Here it was applied to the smooth valence density of the first run.

```
* Integrated atomic properties
# Integrable properties 1 to 4
# Id   cp   ncp   Name  Z   mult     Volume            Pop             Lap          electrons
  1    1    1      N    7   --   5.23219323E+01  6.71268096E+00  2.06645203E+00  4.73208631E+00
  2    2    2      O    8   --   6.80792720E+01  8.19558488E+00 -1.46591110E+00  6.18524192E+00
  3    3    3      O    8   --   5.89248159E+01  8.31473987E+00 -2.38741061E+00  6.32440049E+00
  4    4    4      O    8   --   6.35268774E+01  8.30457460E+00 -1.95670853E+00  6.28388187E+00
  5    5    5      O    8   --   6.28795187E+01  8.30596388E+00 -1.98557640E+00  6.29445223E+00
  6    6    6      O    8   --   7.30276864E+01  8.21751936E+00 -1.15144991E+00  6.22922378E+00
  7    7    7      O    8   --   6.53502832E+01  8.19861756E+00 -1.53813639E+00  6.16815136E+00
  8    8    8      O    8   --   6.17483073E+01  8.24562798E+00 -2.45772520E+00  6.24799436E+00
  9    9    9      O    8   --   6.17230098E+01  8.29277923E+00 -2.37052085E+00  6.25128114E+00
  10   10   10     O    8   --   7.00780729E+01  8.14928226E+00 -1.34055884E+00  6.14179088E+00
  11   11   11     O    8   --   5.71709323E+01  8.28820432E+00 -2.27678713E+00  6.27288554E+00
  12   12   12     O    8   --   5.50627493E+01  8.22767878E+00 -2.14091701E+00  6.23827271E+00
  13   13   13     O    8   --   6.19322443E+01  8.19552530E+00 -2.43532438E+00  6.18047680E+00
  14   14   14     O    8   --   5.75024779E+01  8.29636484E+00 -2.19217181E+00  6.26648239E+00
  15   15   15     P    15  --   1.03229483E+02  1.50255305E+01  6.29408202E+00  4.56760004E+00
  16   16   16     V    23  --   1.28174365E+02  2.20812764E+01  5.12257406E+00  1.24869922E+01
  17   17   17     Se   34  --   1.38524582E+02  3.21870359E+01  3.55271503E+00  5.45121710E+00
  18   18   18     Se   34  --   1.44984248E+02  3.20169221E+01  3.46039723E+00  5.42949497E+00
  19   19   19     Yb   70  --   1.69891011E+02  7.06136074E+01  5.20297777E+00  2.32480736E+01
------------------------------------------------------------------------------------------------
  Sum                            1.55413187E+03  2.85869516E+02  1.94706473E-11  1.37000000E+02
```

critic2 took 5.3 s, reading the grids included, with 16 threads (AMD EPYC).

| Element | Valence | Mean N | Hirshfeld charge (e) | Bader charge (e) |
| --- | --- | --- | --- | --- |
| Yb | 24 | 23.248 | +0.752 | +2.317 |
| V | 13 | 12.487 | +0.513 | +2.311 |
| P | 5 | 4.568 | +0.432 | +3.757 |
| Se | 6 | 5.440 | +0.560 | +2.086 |
| N | 5 | 4.732 | +0.268 | +0.987 |
| O | 6 | 6.237 | -0.237 | -1.042 |

The nominal charges are oxidation states that were assumed with the composition, and not calculated, so they need not be this structure's. Against them the mean Bader charges are Yb +2.32 for +3 (77%), V +2.31 for +5 (46%), P +3.76 for +5 (75%), Se +2.09 for +4 (52%), N +0.99 for +5 (20%) and O -1.04 for -2 (52%).

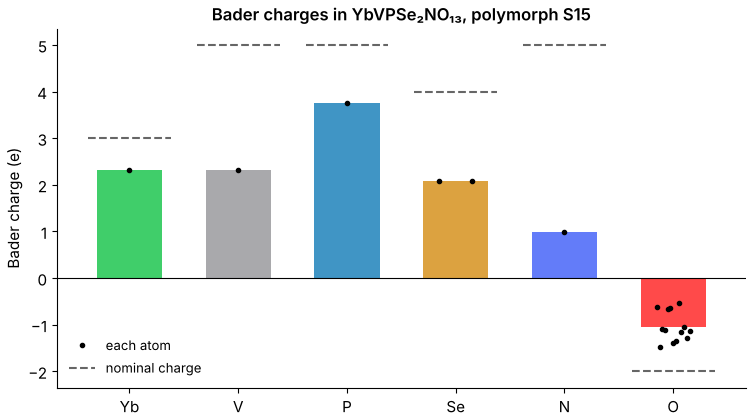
The Bader charge of each atom (dots) and each element's mean (bars), with the assumed nominal charges (dashed).

Neighbours are pairs with no third atom in the sphere that they span, and within 1.2 times either atom's nearest distance, with each distance scaled by the two covalent radii. A contact with under a fifth of the density of the densest one between the same elements is left out, as is one whose line dips twice. Along each pair's straight line the density of all electrons was interpolated, and its least value found. That lies close to the bond critical point of an unbent bond. It is low where closed shells touch, and higher where electrons are shared. Its place divides the distance into two radii.

| Pair | Distance (Å) | In the cell | Least density (e/Å³) | First radius (Å) | Second radius (Å) |
| --- | --- | --- | --- | --- | --- |
| N–O9 | 1.218 | 1 | 3.567 | 0.57 | 0.65 |
| N–O1 | 1.264 | 1 | 3.190 | 0.59 | 0.67 |
| N–O6 | 1.273 | 1 | 3.134 | 0.60 | 0.67 |
| P–O2 | 1.500 | 1 | 1.641 | 0.61 | 0.89 |
| P–O7 | 1.526 | 1 | 1.519 | 0.61 | 0.92 |
| P–O8 | 1.540 | 1 | 1.482 | 0.62 | 0.92 |
| P–O12 | 1.588 | 1 | 1.349 | 0.64 | 0.95 |
| Se1–O3 | 1.662 | 1 | 1.557 | 0.80 | 0.86 |
| Se2–O4 | 1.667 | 1 | 1.537 | 0.80 | 0.87 |
| Se2–O13 | 1.689 | 1 | 1.467 | 0.81 | 0.88 |
| Se1–O11 | 1.757 | 1 | 1.266 | 0.84 | 0.91 |
| Se1–O10 | 1.768 | 1 | 1.234 | 0.85 | 0.92 |
| Se2–O12 | 1.854 | 1 | 1.038 | 0.89 | 0.96 |
| V–O5 | 1.570 | 1 | 2.032 | 0.82 | 0.75 |
| V–O8 | 1.853 | 1 | 0.886 | 0.93 | 0.93 |
| V–O11 | 1.868 | 1 | 0.865 | 0.93 | 0.93 |
| V–O7 | 1.897 | 1 | 0.760 | 0.95 | 0.95 |
| V–O10 | 1.995 | 1 | 0.625 | 1.00 | 1.00 |
| Yb–O2 | 2.245 | 1 | 0.436 | 1.17 | 1.08 |
| Yb–O13 | 2.296 | 1 | 0.386 | 1.19 | 1.10 |
| Yb–O4 | 2.317 | 1 | 0.365 | 1.20 | 1.11 |
| Yb–O1 | 2.357 | 1 | 0.354 | 1.20 | 1.15 |
| Yb–O10 | 2.382 | 1 | 0.311 | 1.24 | 1.14 |
| Yb–O3 | 2.412 | 1 | 0.289 | 1.25 | 1.16 |
| Yb–O6 | 2.607 | 1 | 0.186 | 1.33 | 1.28 |
| Yb–O6 | 2.643 | 1 | 0.166 | 1.35 | 1.30 |

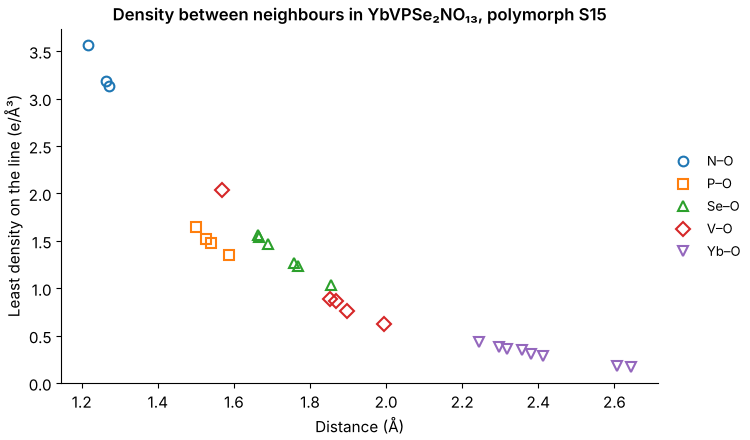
The least electron density on the straight line between each pair of neighbours, against their distance.

This is the density in e/Å³ along the densest contact of each pair of elements, against the share of the way from the first atom to the second.

| Share | N–O, 1.22 Å | P–O, 1.50 Å | Se–O, 1.66 Å | V–O, 1.57 Å | Yb–O, 2.24 Å |
| --- | --- | --- | --- | --- | --- |
| 0.15 | 15.8 | 45.7 | 80.2 | 28.5 | 58.4 |
| 0.20 | 6.53 | 18.5 | 35.8 | 13.6 | 16.8 |
| 0.25 | 4.58 | 7.19 | 14 | 10.5 | 7.29 |
| 0.30 | 4.06 | 3.16 | 5.66 | 7.47 | 3.77 |
| 0.35 | 3.81 | 1.91 | 2.8 | 4.94 | 1.96 |
| 0.40 | 3.65 | 1.64 | 1.86 | 3.29 | 1.03 |
| 0.45 | 3.57 | 1.72 | 1.58 | 2.4 | 0.603 |
| 0.50 | 3.59 | 1.95 | 1.57 | 2.06 | 0.45 |
| 0.55 | 3.71 | 2.28 | 1.72 | 2.1 | 0.457 |
| 0.60 | 3.96 | 2.73 | 2.01 | 2.42 | 0.596 |
| 0.65 | 4.32 | 3.33 | 2.47 | 3.02 | 0.896 |
| 0.70 | 4.79 | 4.12 | 3.15 | 3.92 | 1.44 |
| 0.75 | 5.42 | 5.07 | 4.06 | 5.1 | 2.36 |
| 0.80 | 6.96 | 6.21 | 5.17 | 6.5 | 3.82 |
| 0.85 | 14.6 | 9.11 | 7.04 | 9.05 | 5.83 |

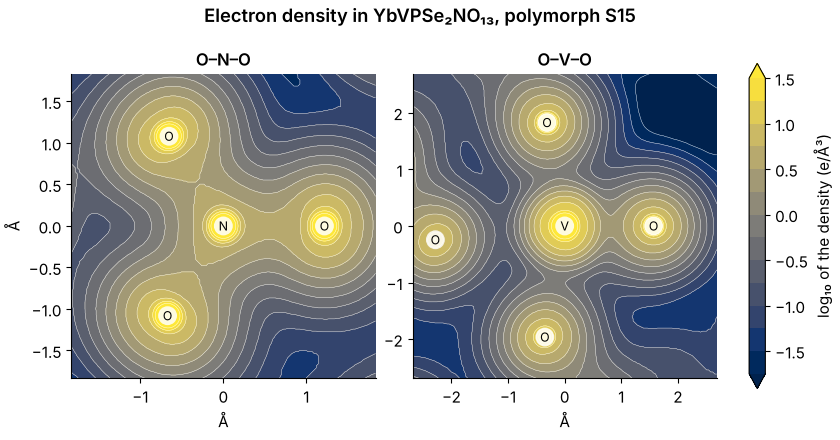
The density of all electrons in planes through O–N–O and O–V–O, with contours a quarter of a decade apart. Atoms within 0.35 Å of a plane are labelled.

The electron localisation function, ELF, is near 1 where electrons pair, 0.5 in a uniform gas, and near 0 between closed shells. It was found from the smooth valence orbitals, as the mean of the two spins', on a grid of 32×42×42 points, so it is only qualitative near a nucleus, and means nothing inside the cores. These are its values along the same lines.

| Share | N–O | P–O | Se–O | V–O | Yb–O |
| --- | --- | --- | --- | --- | --- |
| 0.25 | 0.57 | 0.31 | 0.62 | 0.71 | 0.84 |
| 0.30 | 0.71 | 0.52 | 0.66 | 0.69 | 0.77 |
| 0.35 | 0.81 | 0.68 | 0.71 | 0.60 | 0.62 |
| 0.40 | 0.85 | 0.77 | 0.73 | 0.48 | 0.40 |
| 0.45 | 0.86 | 0.82 | 0.75 | 0.36 | 0.18 |
| 0.50 | 0.85 | 0.84 | 0.76 | 0.35 | 0.11 |
| 0.55 | 0.81 | 0.85 | 0.77 | 0.48 | 0.20 |
| 0.60 | 0.75 | 0.84 | 0.78 | 0.65 | 0.49 |
| 0.65 | 0.66 | 0.81 | 0.77 | 0.74 | 0.76 |
| 0.70 | 0.54 | 0.76 | 0.73 | 0.77 | 0.85 |
| 0.75 | 0.42 | 0.66 | 0.65 | 0.73 | 0.86 |

| Pair | Mean ELF where the density is least |
| --- | --- |
| N–O | 0.86 |
| P–O | 0.79 |
| Se–O | 0.74 |
| V–O | 0.25 |
| Yb–O | 0.09 |

Its maxima above 0.6 that lie over 0.45 Å from every nucleus mark bonding pairs, lone pairs, or the closed outer shell of an anion or a cation. One this close to a heavy atom can lie inside its core. In a void with almost no density the function is unreliable. Those over 0.5 Å beyond the nearest atom's covalent radius aren't listed. This is the highest beside each site.

| Nearest site | ELF | Fractional position | Distance (Å) | Next nearest | Its distance (Å) |
| --- | --- | --- | --- | --- | --- |
| Se2 | 0.99 | 0.500 0.357 0.238 | 0.84 | O4 | 2.16 |
| Se1 | 0.98 | 0.344 0.690 0.667 | 0.80 | O3 | 2.17 |
| O9 | 0.92 | 0.031 0.548 0.548 | 0.59 | N | 1.55 |
| O1 | 0.92 | 0.750 0.429 0.500 | 0.58 | N | 1.56 |
| O6 | 0.92 | 0.938 0.167 0.786 | 0.63 | N | 1.61 |
| O12 | 0.90 | 0.000 0.143 0.238 | 0.57 | P | 1.87 |
| O11 | 0.89 | 0.938 0.905 0.881 | 0.62 | Se1 | 2.02 |
| O5 | 0.89 | 0.875 0.405 0.071 | 0.61 | V | 2.18 |
| O3 | 0.88 | 0.344 0.452 0.976 | 0.57 | Se1 | 2.00 |
| O4 | 0.88 | 0.438 0.048 0.452 | 0.59 | Se2 | 1.97 |
| O8 | 0.88 | 0.844 0.690 0.357 | 0.60 | P | 1.86 |
| O13 | 0.88 | 0.531 0.000 0.119 | 0.62 | V | 1.74 |
| O10 | 0.88 | 0.531 0.881 0.810 | 0.63 | Yb | 1.82 |
| O7 | 0.87 | 0.375 0.667 0.286 | 0.62 | P | 1.86 |
| O2 | 0.87 | 0.031 0.857 0.595 | 0.58 | P | 1.80 |
| N | 0.86 | 0.000 0.286 0.690 | 0.57 | O6 | 0.71 |
| Yb | 0.86 | 0.656 0.119 0.786 | 0.50 | O13 | 2.08 |
| V | 0.82 | 0.656 0.810 0.095 | 0.48 | O13 | 1.83 |

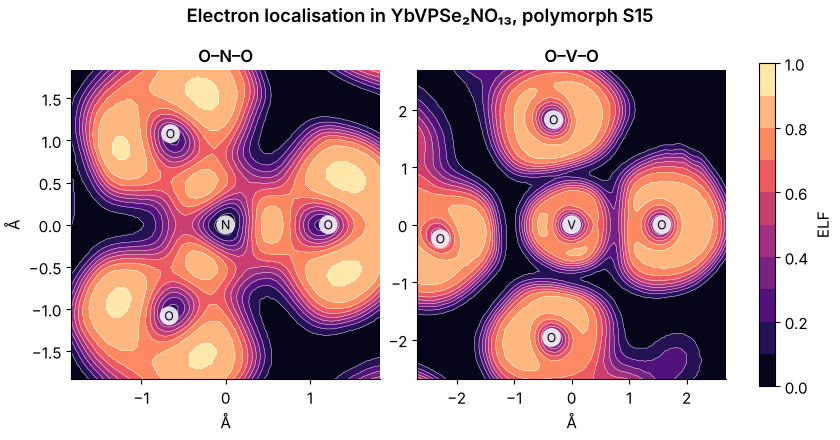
The electron localisation function of the valence electrons in planes through O–N–O and O–V–O. Atoms within 0.35 Å of a plane are labelled, and values inside their cores mean nothing. Any specks or ragged edges where the density is low are numerical noise.

VASP averages an electron's electrostatic energy in the smooth density over a small sphere round each nucleus. Between atoms of one element, a lower energy tends to bind the core electrons more tightly. It isn't a core level, which also feels exchange and correlation, and the true shape of the atom's own shells inside its sphere. So calculated core levels can split by more or less. These are VASP's values in eV, with the atoms in order of atomic number.

```
 average (electrostatic) potential at core
       1-129.2117       2-121.5276       3-119.7827       4-120.1375       5-120.1195
       6-120.9905       7-121.5606       8-120.5931       9-120.4828      10-121.4818
      11-120.7437      12-120.7494      13-121.0002      14-120.4115      15-135.7651
      16-104.7344      17 -61.4276      18 -61.5137      19 -77.9863
```

| Site | Energy at the core (eV) | Below the element's mean (eV) | Madelung potential of the Bader charges (V) | Of the nominal charges (V) |
| --- | --- | --- | --- | --- |
| Yb | -77.986 | 0.00 | -21.52 | -31.28 |
| V | -104.734 | 0.00 | -26.84 | -54.81 |
| P | -135.765 | 0.00 | -42.84 | -58.91 |
| Se1 | -61.428 | -0.04 | -22.82 | -42.68 |
| Se2 | -61.514 | +0.04 | -22.75 | -43.05 |
| N | -129.212 | 0.00 | -16.37 | -65.79 |
| O1 | -121.528 | +0.79 | +9.29 | +36.51 |
| O2 | -119.783 | -0.95 | +22.98 | +29.60 |
| O3 | -120.138 | -0.60 | +13.22 | +23.63 |
| O4 | -120.120 | -0.62 | +14.36 | +25.90 |
| O5 | -120.990 | +0.25 | +8.56 | +24.60 |
| O6 | -121.561 | +0.82 | +7.65 | +31.94 |
| O7 | -120.593 | -0.14 | +22.05 | +32.93 |
| O8 | -120.483 | -0.25 | +21.72 | +32.88 |
| O9 | -121.482 | +0.74 | +7.81 | +37.17 |
| O10 | -120.744 | +0.01 | +14.30 | +26.09 |
| O11 | -120.749 | +0.01 | +13.14 | +25.84 |
| O12 | -121.000 | +0.26 | +19.53 | +28.17 |
| O13 | -120.412 | -0.33 | +13.42 | +23.44 |

The Madelung potentials are Ewald sums over point charges at the other nuclei. A higher one binds electrons more tightly, but it leaves out the atom's own charge and the shapes of its neighbours, so it need not follow small shifts. Their energy, E = ½ Σ qV, is -15.79 eV per atom with the Bader charges and -55.04 with the nominal ones.

## Thermal expansion and heat capacity of polymorph S15

The phonons here are calculated in the learned interatomic potential that was used for the structure search.

A harmonic crystal doesn't expand. A real one does because its frequencies change with strain, so that straining it can lower the phonons' free energy at the cost of some elastic energy. Two routes are taken. The first expands to first order about the static structure, which gives every direction. The second finds the least of the free energy over several volumes, which also gives the bulk modulus against temperature, but it keeps the static shape of the cell at each volume. Neither includes the change of frequency that the phonons' own amplitudes bring.

### Polymorph S15

The structure (P1, 19 atoms) was taken from DFT and relaxed again in the learned potential, since phonons need a structure at rest in the forces that are used. Its volume went from 12.121 to 12.093 Å³ per atom, a change of −0.2%, and the furthest that an atom moved within the cell was 0.063 Å. The conventional cell is then a = 5.121, b = 7.000 and c = 7.082 Å, with α = 84.1°, β = 76.8° and γ = 68.4°.

The force constants come from moving each of the 19 atoms of the primitive cell by ±0.02 Å along three axes, in a supercell of 3401 atoms whose shortest repeat is 36.4 Å. On a mesh of 12×8×8 wave vectors, which avoids Γ, the frequencies reach 46.86 THz and average 14.15 THz. The lowest is 0.13 THz, so none on this mesh is imaginary.

The softest interpolated modes were calculated again in supercells that hold their wave vectors, which are given in the conventional cell's reciprocal axes.

| q | Atoms in the supercell | Lowest mode as interpolated (THz) | Calculated directly (THz) |
| --- | --- | --- | --- |
| (0, −1/11, 1/11) | 209 | 0.17i | 0.28 |

The mesh's modes are spread as follows, per atom of the crystal. Each mode is divided among the elements by their shares of its kinetic energy.

| Frequency (THz) | All | N | O | P | V | Se | Yb |
| --- | --- | --- | --- | --- | --- | --- | --- |
| 0.00 to 1.56 | 0.0714 | 0.0011 | 0.0169 | 0.0020 | 0.0033 | 0.0105 | 0.0377 |
| 1.56 to 3.12 | 0.2152 | 0.0069 | 0.0835 | 0.0078 | 0.0089 | 0.0519 | 0.0562 |
| 3.12 to 4.69 | 0.2881 | 0.0122 | 0.1533 | 0.0079 | 0.0168 | 0.0631 | 0.0347 |
| 4.69 to 6.25 | 0.2449 | 0.0059 | 0.1398 | 0.0071 | 0.0196 | 0.0563 | 0.0162 |
| 6.25 to 7.81 | 0.3036 | 0.0061 | 0.2277 | 0.0074 | 0.0185 | 0.0350 | 0.0088 |
| 7.81 to 9.37 | 0.2216 | 0.0017 | 0.1862 | 0.0050 | 0.0105 | 0.0166 | 0.0017 |
| 9.37 to 10.94 | 0.2161 | 0.0010 | 0.1739 | 0.0114 | 0.0176 | 0.0116 | 0.0007 |
| 10.94 to 12.50 | 0.1286 | 0.0003 | 0.0952 | 0.0035 | 0.0181 | 0.0109 | 0.0006 |
| 12.50 to 14.06 | 0.1306 | 0.0001 | 0.1057 | 0.0038 | 0.0112 | 0.0094 | 0.0003 |
| 14.06 to 15.62 | 0.1271 | 0.0001 | 0.1091 | 0.0022 | 0.0054 | 0.0100 | 0.0003 |
| 15.62 to 17.18 | 0.1054 | 0.0000 | 0.0806 | 0.0138 | 0.0064 | 0.0044 | 0.0002 |
| 17.18 to 18.75 | 0.0709 | 0.0000 | 0.0511 | 0.0131 | 0.0030 | 0.0036 | 0.0000 |
| 18.75 to 20.31 | 0.0769 | 0.0001 | 0.0590 | 0.0101 | 0.0033 | 0.0043 | 0.0001 |
| 20.31 to 21.87 | 0.0816 | 0.0031 | 0.0741 | 0.0007 | 0.0005 | 0.0031 | 0.0000 |
| 21.87 to 23.43 | 0.0865 | 0.0043 | 0.0776 | 0.0004 | 0.0003 | 0.0039 | 0.0000 |
| 23.43 to 24.99 | 0.1142 | 0.0387 | 0.0632 | 0.0052 | 0.0004 | 0.0067 | 0.0000 |
| 24.99 to 26.56 | 0.0964 | 0.0012 | 0.0790 | 0.0047 | 0.0004 | 0.0110 | 0.0000 |
| 26.56 to 28.12 | 0.0526 | 0.0001 | 0.0409 | 0.0084 | 0.0003 | 0.0029 | 0.0000 |
| 28.12 to 29.68 | 0.0090 | 0.0000 | 0.0056 | 0.0034 | 0.0001 | 0.0000 | 0.0000 |
| 29.68 to 31.24 | 0.0511 | 0.0001 | 0.0377 | 0.0066 | 0.0065 | 0.0001 | 0.0000 |
| 31.24 to 32.81 | 0.1144 | 0.0018 | 0.1016 | 0.0041 | 0.0067 | 0.0002 | 0.0000 |
| 32.81 to 34.37 | 0.0359 | 0.0000 | 0.0273 | 0.0083 | 0.0002 | 0.0001 | 0.0000 |
| 34.37 to 35.93 | 0.0465 | 0.0001 | 0.0280 | 0.0182 | 0.0001 | 0.0001 | 0.0000 |
| 35.93 to 37.49 | 0.0062 | 0.0000 | 0.0037 | 0.0024 | 0.0000 | 0.0000 | 0.0000 |
| 39.05 to 40.62 | 0.0480 | 0.0338 | 0.0140 | 0.0001 | 0.0000 | 0.0000 | 0.0000 |
| 40.62 to 42.18 | 0.0047 | 0.0032 | 0.0014 | 0.0000 | 0.0000 | 0.0000 | 0.0000 |
| 45.30 to 46.86 | 0.0526 | 0.0359 | 0.0166 | 0.0001 | 0.0000 | 0.0000 | 0.0000 |

#### Heat capacity and entropy

With x = hν/kT, a mode adds k·x²eˣ/(eˣ − 1)² to the heat capacity, k[x/(eˣ − 1) − ln(1 − e⁻ˣ)] to the entropy, and hν/2 + kT ln(1 − e⁻ˣ) to the free energy. These are averaged over the mesh, and given per atom. The mean square frequency is 315.66 THz², which corresponds to a Debye temperature of (h/k)·√(5⟨ν²⟩/3) = 1101 K.

| T (K) | Free energy (meV) | Energy (meV) | Entropy (k) | Cv (k) | Cv (J/(g K)) |
| --- | --- | --- | --- | --- | --- |
| 0 | 87.80 | 87.80 | 0.0000 | 0.0000 | 0.0000 |
| 30 | 87.75 | 87.93 | 0.0688 | 0.1531 | 0.0381 |
| 40 | 87.66 | 88.10 | 0.1266 | 0.2554 | 0.0635 |
| 50 | 87.53 | 88.37 | 0.1953 | 0.3645 | 0.0907 |
| 75 | 86.90 | 89.45 | 0.3951 | 0.6372 | 0.1586 |
| 100 | 85.81 | 91.09 | 0.6131 | 0.8855 | 0.2203 |
| 125 | 84.25 | 93.24 | 0.8345 | 1.1011 | 0.2740 |
| 150 | 82.22 | 95.82 | 1.0521 | 1.2871 | 0.3202 |
| 200 | 76.78 | 102.05 | 1.4659 | 1.5911 | 0.3959 |
| 250 | 69.63 | 109.44 | 1.8476 | 1.8296 | 0.4552 |
| 300 | 60.91 | 117.74 | 2.1986 | 2.0204 | 0.5027 |
| 350 | 50.73 | 126.79 | 2.5221 | 2.1742 | 0.5410 |
| 400 | 39.21 | 136.44 | 2.8208 | 2.2987 | 0.5720 |
| 450 | 26.45 | 146.57 | 3.0976 | 2.3999 | 0.5971 |
| 500 | 12.54 | 157.09 | 3.3549 | 2.4827 | 0.6177 |
| 600 | −18.41 | 179.06 | 3.8193 | 2.6072 | 0.6487 |
| 700 | −53.12 | 201.92 | 4.2281 | 2.6939 | 0.6703 |
| 800 | −91.15 | 225.42 | 4.5920 | 2.7558 | 0.6857 |
| 900 | −132.16 | 249.37 | 4.9194 | 2.8013 | 0.6970 |
| 1000 | −175.85 | 273.66 | 5.2164 | 2.8355 | 0.7055 |

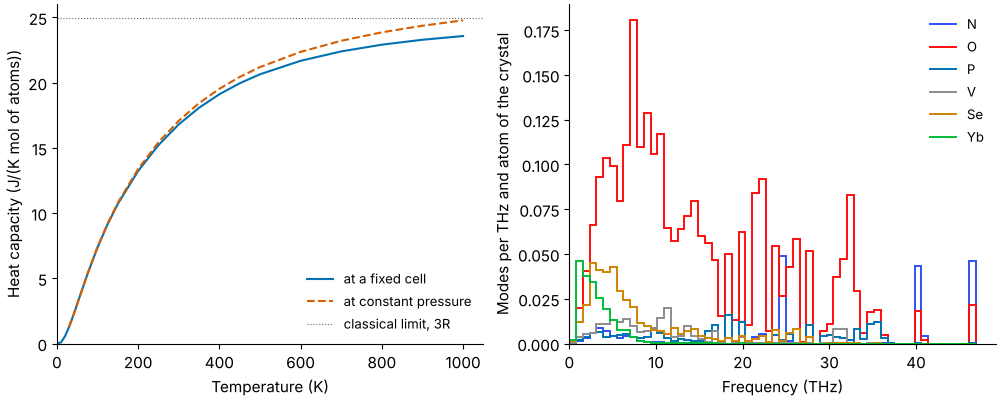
The lattice's heat capacity in S15 (left), and the density of the phonons from which it comes, divided among the elements by their shares of each mode's kinetic energy (right).

#### Stiffness

The cell was strained by ±0.6% in each of the six Voigt directions, with shears as engineering strains, and its atoms were relaxed each time. x, y and z are the Cartesian axes in which the conventional cell's unit vectors are a = (1.000, 0.004, −0.002), b = (0.364, 0.932, −0.005), c = (0.231, 0.025, 0.973). Stresses are in GPa, and positive in tension.

| Strain | xx | yy | zz | yz | xz | xy | Energy (meV/atom) | Largest shift (Å) |
| --- | --- | --- | --- | --- | --- | --- | --- | --- |
| +xx | 0.851 | 0.254 | 0.179 | 0.070 | −0.017 | 0.032 | 0.197 | 0.023 |
| −xx | −0.927 | −0.255 | −0.186 | −0.085 | 0.017 | −0.019 | 0.208 | 0.016 |
| +yy | 0.246 | 0.419 | 0.259 | 0.009 | −0.010 | 0.039 | 0.097 | 0.014 |
| −yy | −0.262 | −0.463 | −0.276 | −0.008 | 0.011 | −0.044 | 0.103 | 0.014 |
| +zz | 0.181 | 0.262 | 0.706 | 0.082 | 0.092 | −0.036 | 0.162 | 0.020 |
| −zz | −0.187 | −0.273 | −0.747 | −0.086 | −0.099 | 0.034 | 0.168 | 0.020 |
| +yz | 0.077 | 0.005 | 0.081 | 0.191 | −0.047 | −0.036 | 0.043 | 0.010 |
| −yz | −0.081 | −0.012 | −0.087 | −0.194 | 0.046 | 0.034 | 0.044 | 0.010 |
| +xz | −0.019 | −0.012 | 0.094 | −0.046 | 0.193 | 0.062 | 0.044 | 0.010 |
| −xz | 0.015 | 0.009 | −0.097 | 0.047 | −0.189 | −0.064 | 0.043 | 0.010 |
| +xy | 0.021 | 0.040 | −0.038 | −0.035 | 0.063 | 0.146 | 0.033 | 0.016 |
| −xy | −0.028 | −0.043 | 0.032 | 0.036 | −0.063 | −0.147 | 0.034 | 0.017 |

Each column of the stiffness is the difference between two such stresses over 0.012. So C₁₁ = (0.851 − (−0.927))/0.012 = 148.2 GPa. Making the matrix symmetric and giving it the relaxed structure's symmetry changes no entry by more than 0.2 GPa.

| C (GPa) | xx | yy | zz | yz | xz | xy |
| --- | --- | --- | --- | --- | --- | --- |
| xx | 148.2 | 42.4 | 30.6 | 13.0 | −2.9 | 4.2 |
| yy | 42.4 | 73.5 | 44.6 | 1.4 | −1.7 | 6.9 |
| zz | 30.6 | 44.6 | 121.1 | 14.0 | 15.9 | −5.8 |
| yz | 13.0 | 1.4 | 14.0 | 32.0 | −7.7 | −5.9 |
| xz | −2.9 | −1.7 | 15.9 | −7.7 | 31.9 | 10.5 |
| xy | 4.2 | 6.9 | −5.8 | −5.9 | 10.5 | 24.5 |

Its least eigenvalue is 11.0 GPa, so it resists every strain. Its inverse is the compliance S, and one over the sum of S's upper left nine entries is the static bulk modulus under even pressure, 57.7 GPa.

#### Grüneisen parameters

The force constants were calculated again in each of the twelve strained cells. A mode with eigenvector e and angular frequency ω then has γᵢ = −⟨e|∂D/∂εᵢ|e⟩/(2ω²) = −∂ln ω/∂εᵢ, where D is the dynamical matrix, and its volume parameter is the mean of γ along x, y and z. The optical modes at Γ are these. Modes within 0.005 THz share their mean. No separate long-range electric term is added to the phonons, so the splitting of longitudinal from transverse optical modes is missing at Γ and rough near it.

| Mode | THz | Mostly | γ xx | γ yy | γ zz | γ volume |
| --- | --- | --- | --- | --- | --- | --- |
| 4 | 1.48 | Yb 59% | 14.82 | 10.88 | 3.29 | 9.67 |
| 5 | 2.79 | O 46% | −0.93 | 4.02 | 0.48 | 1.19 |
| 6 | 3.13 | O 57% | 0.39 | 0.48 | 2.53 | 1.13 |
| 7 | 3.18 | O 41% | 0.50 | 2.40 | 0.87 | 1.26 |
| 8 | 3.34 | O 66% | 4.26 | 3.89 | 4.00 | 4.05 |
| 9 | 3.93 | O 65% | 1.30 | 2.18 | 0.22 | 1.24 |
| 10 | 4.08 | O 44% | 1.29 | 3.47 | 2.56 | 2.44 |
| 11 | 4.42 | O 67% | 1.36 | 1.90 | 2.85 | 2.04 |
| 12 | 4.69 | O 66% | 0.89 | 2.44 | 2.31 | 1.88 |
| 13 | 5.11 | O 55% | 1.21 | 1.40 | 1.29 | 1.30 |
| 14 | 5.25 | O 49% | 1.33 | 1.23 | 3.03 | 1.86 |
| 15 | 5.60 | O 61% | 1.39 | 0.64 | 1.84 | 1.29 |
| 16 | 6.18 | O 52% | 0.05 | 1.28 | 0.41 | 0.58 |
| 17 | 6.44 | O 56% | 0.64 | 1.10 | 0.68 | 0.81 |
| 18 | 6.65 | O 70% | 0.62 | 0.37 | 0.68 | 0.55 |
| 19 | 6.95 | O 87% | 0.41 | 0.65 | 1.60 | 0.89 |
| 20 | 7.23 | O 84% | 1.42 | 0.82 | 1.04 | 1.09 |
| 21 | 7.42 | O 77% | 1.45 | 0.62 | 1.08 | 1.05 |
| 22 | 7.73 | O 69% | 0.70 | 0.46 | 0.21 | 0.46 |
| 23 | 8.20 | O 87% | 0.73 | 0.66 | 0.92 | 0.77 |
| 24 | 8.50 | O 92% | 1.05 | 0.78 | 2.07 | 1.30 |
| 25 | 8.76 | O 83% | 0.76 | 0.90 | 0.70 | 0.79 |
| 26 | 9.09 | O 87% | 0.19 | 0.39 | 0.74 | 0.44 |
| 27 | 9.96 | O 75% | 0.52 | 0.21 | 0.90 | 0.54 |
| 28 | 10.18 | O 83% | 0.78 | 0.66 | 0.55 | 0.66 |
| 29 | 10.56 | O 83% | 1.15 | 0.59 | 0.82 | 0.85 |
| 30 | 10.82 | O 68% | 1.08 | 0.24 | 0.76 | 0.70 |
| 31 | 11.06 | O 64% | 0.94 | 0.18 | 0.54 | 0.55 |
| 32 | 11.77 | O 84% | 0.36 | 0.49 | 0.78 | 0.54 |
| 33 | 12.78 | O 83% | 0.66 | 0.46 | 0.61 | 0.58 |
| 34 | 13.05 | O 82% | 0.59 | 0.63 | 0.33 | 0.52 |
| 35 | 13.83 | O 77% | 1.22 | 0.37 | 0.78 | 0.79 |
| 36 | 14.67 | O 87% | 0.57 | 0.31 | 1.15 | 0.68 |
| 37 | 15.40 | O 85% | 0.82 | 0.69 | 0.34 | 0.61 |
| 38 | 15.69 | O 80% | 0.96 | 0.37 | 0.38 | 0.57 |
| 39 | 16.79 | O 75% | 0.29 | 0.17 | 0.39 | 0.28 |
| 40 | 17.22 | O 87% | 2.06 | 0.91 | 0.89 | 1.29 |
| 41 | 18.49 | O 66% | 0.31 | 0.33 | 0.21 | 0.28 |
| 42 | 19.61 | O 75% | 0.47 | −0.08 | 0.33 | 0.24 |
| 43 | 21.82 | O 94% | 0.23 | 0.13 | 0.15 | 0.17 |
| 44 | 22.33 | O 86% | 1.28 | 0.19 | 0.39 | 0.62 |
| 45 | 22.41 | O 92% | 0.08 | 0.10 | −0.06 | 0.04 |
| 46 | 23.60 | O 81% | 0.54 | 0.46 | 0.51 | 0.50 |
| 47 | 24.56 | N 72% | −0.05 | 0.01 | 0.05 | 0.00 |
| 48 | 25.04 | O 74% | 0.23 | 0.30 | 0.21 | 0.25 |
| 49 | 25.96 | O 88% | 0.32 | 0.22 | 0.14 | 0.23 |
| 50 | 27.43 | O 79% | 0.12 | 0.22 | 0.23 | 0.19 |
| 51 | 29.15 | O 61% | 0.65 | −0.29 | 0.72 | 0.36 |
| 52 | 31.13 | O 75% | 0.02 | 0.10 | 0.22 | 0.11 |
| 53 | 32.02 | O 96% | 0.16 | 0.17 | 0.16 | 0.16 |
| 54 | 32.58 | O 92% | 0.54 | 0.16 | 0.01 | 0.24 |
| 55 | 35.17 | O 59% | 0.18 | 0.37 | 0.27 | 0.27 |
| 56 | 40.28 | N 71% | 0.36 | 0.17 | 0.22 | 0.25 |
| 57 | 46.08 | N 68% | −0.15 | 0.02 | −0.16 | −0.10 |

Over the whole mesh, with the branches numbered by frequency at each wave vector:

| Branch | Range (THz) | Mean γ | Its standard deviation | Heat capacity at 300 K (k) | Mostly |
| --- | --- | --- | --- | --- | --- |
| 1 | 0.13 to 1.66 | 5.74 | 1.94 | 0.997 | Yb 60% |
| 2 | 0.32 to 2.10 | 3.11 | 0.91 | 0.994 | O 36% |
| 3 | 0.63 to 2.65 | 2.59 | 1.25 | 0.990 | O 34% |
| 4 | 1.51 to 2.91 | 2.37 | 1.20 | 0.987 | O 36% |
| 5 | 2.45 to 3.17 | 1.71 | 0.80 | 0.983 | O 42% |
| 6 | 2.72 to 3.47 | 1.75 | 0.55 | 0.979 | O 48% |
| 7 | 3.09 to 3.82 | 1.98 | 0.58 | 0.975 | O 50% |
| 8 | 3.34 to 4.00 | 2.06 | 0.54 | 0.971 | O 53% |
| 9 | 3.64 to 4.28 | 1.80 | 0.43 | 0.967 | O 51% |
| 10 | 3.97 to 4.46 | 2.08 | 0.37 | 0.963 | O 58% |
| 11 | 4.21 to 4.79 | 1.61 | 0.27 | 0.957 | O 56% |
| 12 | 4.62 to 5.13 | 1.62 | 0.17 | 0.951 | O 54% |
| 13 | 4.98 to 5.36 | 1.37 | 0.20 | 0.945 | O 57% |
| 14 | 5.11 to 5.68 | 1.28 | 0.26 | 0.939 | O 59% |
| 15 | 5.47 to 6.13 | 1.07 | 0.18 | 0.932 | O 61% |
| 16 | 6.03 to 6.43 | 0.79 | 0.15 | 0.921 | O 55% |
| 17 | 6.28 to 6.67 | 0.85 | 0.16 | 0.915 | O 60% |
| 18 | 6.56 to 7.12 | 0.78 | 0.19 | 0.905 | O 77% |
| 19 | 6.91 to 7.25 | 1.05 | 0.25 | 0.899 | O 84% |
| 20 | 7.19 to 7.49 | 1.01 | 0.19 | 0.893 | O 83% |
| 21 | 7.40 to 7.79 | 0.79 | 0.22 | 0.886 | O 81% |
| 22 | 7.58 to 8.06 | 0.68 | 0.11 | 0.879 | O 72% |
| 23 | 8.16 to 8.48 | 0.85 | 0.19 | 0.865 | O 88% |
| 24 | 8.40 to 8.94 | 0.99 | 0.22 | 0.855 | O 90% |
| 25 | 8.77 to 9.21 | 0.80 | 0.11 | 0.843 | O 83% |
| 26 | 9.11 to 9.63 | 0.49 | 0.07 | 0.832 | O 82% |
| 27 | 9.69 to 10.15 | 0.62 | 0.12 | 0.814 | O 80% |
| 28 | 10.00 to 10.35 | 0.57 | 0.17 | 0.806 | O 82% |
| 29 | 10.25 to 10.80 | 0.79 | 0.09 | 0.796 | O 85% |
| 30 | 10.47 to 11.09 | 0.58 | 0.09 | 0.784 | O 71% |
| 31 | 10.95 to 11.54 | 0.61 | 0.10 | 0.770 | O 69% |
| 32 | 11.65 to 12.39 | 0.55 | 0.05 | 0.743 | O 81% |
| 33 | 12.41 to 12.84 | 0.55 | 0.04 | 0.721 | O 84% |
| 34 | 13.06 to 13.70 | 0.52 | 0.03 | 0.690 | O 78% |
| 35 | 13.85 to 14.20 | 0.78 | 0.06 | 0.668 | O 82% |
| 36 | 14.39 to 14.99 | 0.71 | 0.02 | 0.646 | O 86% |
| 37 | 14.79 to 15.63 | 0.65 | 0.03 | 0.623 | O 87% |
| 38 | 15.68 to 16.13 | 0.51 | 0.04 | 0.598 | O 83% |
| 39 | 16.73 to 17.16 | 0.28 | 0.08 | 0.559 | O 70% |
| 40 | 17.33 to 18.54 | 0.60 | 0.39 | 0.516 | O 73% |
| 41 | 18.47 to 20.08 | 0.56 | 0.27 | 0.479 | O 76% |
| 42 | 19.62 to 20.53 | 0.49 | 0.28 | 0.455 | O 76% |
| 43 | 21.36 to 21.83 | 0.34 | 0.23 | 0.398 | O 92% |
| 44 | 21.82 to 22.41 | 0.31 | 0.23 | 0.387 | O 91% |
| 45 | 22.41 to 23.25 | 0.19 | 0.23 | 0.374 | O 90% |
| 46 | 23.57 to 24.24 | 0.52 | 0.01 | 0.335 | O 81% |
| 47 | 24.54 to 24.63 | 0.01 | 0.01 | 0.316 | N 72% |
| 48 | 24.89 to 25.50 | 0.28 | 0.02 | 0.301 | O 76% |
| 49 | 25.86 to 26.23 | 0.20 | 0.02 | 0.279 | O 87% |
| 50 | 27.32 to 28.06 | 0.21 | 0.01 | 0.243 | O 78% |
| 51 | 29.20 to 31.10 | 0.23 | 0.08 | 0.186 | O 71% |
| 52 | 31.13 to 31.61 | 0.17 | 0.05 | 0.169 | O 79% |
| 53 | 32.02 to 32.12 | 0.16 | 0.00 | 0.158 | O 96% |
| 54 | 32.59 to 33.75 | 0.24 | 0.01 | 0.142 | O 80% |
| 55 | 34.73 to 36.72 | 0.26 | 0.01 | 0.113 | O 60% |
| 56 | 40.30 to 40.88 | 0.25 | 0.01 | 0.065 | N 70% |
| 57 | 46.10 to 46.86 | −0.08 | 0.01 | 0.033 | N 68% |

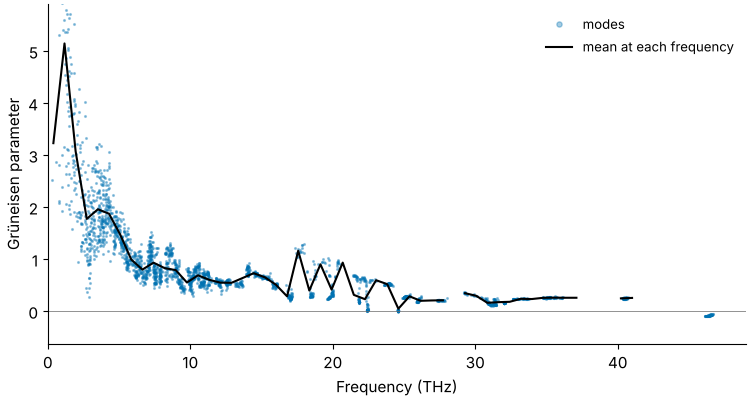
The volume Grüneisen parameters of 2,500 modes of S15 picked at random from the mesh, of which 16 lie outside the plot. A positive one softens as the crystal swells. Modes with a negative one hold 0.1% of the heat capacity at 300 K.

#### Expansion to first order

Warming at a fixed cell builds up a thermal pressure, positive in compression, whose slope with temperature is Σ c·γᵢ/V over the modes, where c is a mode's heat capacity. Letting the cell yield turns that into α = S·Σ c·γ/V. At 300 K, Cv = 2.0204 k per atom and V = 12.093 Å³ per atom, so Cv/V = 2.3067 MPa/K.

| Direction | γ, weighted by heat capacity | Thermal pressure's slope (MPa/K) | α (10⁻⁶/K) |
| --- | --- | --- | --- |
| xx | 1.469 | 3.388 | 14.74 |
| yy | 1.082 | 2.496 | 15.93 |
| zz | 1.087 | 2.508 | 12.74 |
| yz | 0.210 | 0.484 | 3.50 |
| xz | −0.012 | −0.027 | −9.43 |
| xy | 0.161 | 0.371 | 16.05 |

The first three add up to a volume coefficient of 43.4×10⁻⁶/K, and the shears are engineering strains. The tensor's principal values are 4.6, 15.1, 23.8×10⁻⁶/K. Zero-point motion alone swells the static cell by 0.85% in volume. The heat capacity at constant pressure adds T·V·α·C·α, which is 0.0340 k per atom at 300 K.

| T (K) | γ = αBV/Cv | α along a (10⁻⁶/K) | along b | along c | α volume | Volume over the static one (%) | Cp (J/(K mol of atoms)) |
| --- | --- | --- | --- | --- | --- | --- | --- |
| 30 | 2.738 | 6.99 | 0.39 | −0.37 | 8.29 | 0.863 | 1.275 |
| 40 | 2.441 | 8.12 | 3.04 | 0.37 | 12.33 | 0.873 | 2.128 |
| 50 | 2.222 | 8.78 | 5.78 | 1.25 | 16.01 | 0.888 | 3.038 |
| 75 | 1.851 | 9.87 | 11.18 | 3.41 | 23.32 | 0.937 | 5.319 |
| 100 | 1.627 | 10.74 | 14.57 | 5.19 | 28.48 | 1.003 | 7.403 |
| 125 | 1.480 | 11.51 | 16.69 | 6.59 | 32.23 | 1.079 | 9.220 |
| 150 | 1.378 | 12.19 | 18.09 | 7.69 | 35.06 | 1.163 | 10.794 |
| 200 | 1.240 | 13.32 | 19.75 | 9.23 | 39.01 | 1.349 | 13.381 |
| 250 | 1.150 | 14.18 | 20.66 | 10.23 | 41.61 | 1.551 | 15.429 |
| 300 | 1.087 | 14.82 | 21.21 | 10.90 | 43.41 | 1.764 | 17.082 |
| 350 | 1.040 | 15.32 | 21.58 | 11.38 | 44.71 | 1.984 | 18.428 |
| 400 | 1.005 | 15.70 | 21.83 | 11.72 | 45.68 | 2.210 | 19.530 |
| 450 | 0.978 | 15.99 | 22.02 | 11.97 | 46.41 | 2.440 | 20.439 |
| 500 | 0.957 | 16.22 | 22.16 | 12.17 | 46.98 | 2.674 | 21.194 |
| 600 | 0.927 | 16.55 | 22.37 | 12.44 | 47.79 | 3.148 | 22.362 |
| 700 | 0.907 | 16.76 | 22.50 | 12.61 | 48.32 | 3.629 | 23.214 |
| 800 | 0.894 | 16.91 | 22.59 | 12.72 | 48.69 | 4.114 | 23.859 |
| 900 | 0.884 | 17.02 | 22.65 | 12.81 | 48.95 | 4.602 | 24.367 |
| 1000 | 0.877 | 17.10 | 22.70 | 12.86 | 49.14 | 5.093 | 24.780 |

Under 30 K the mesh is too coarse for the few modes that count.

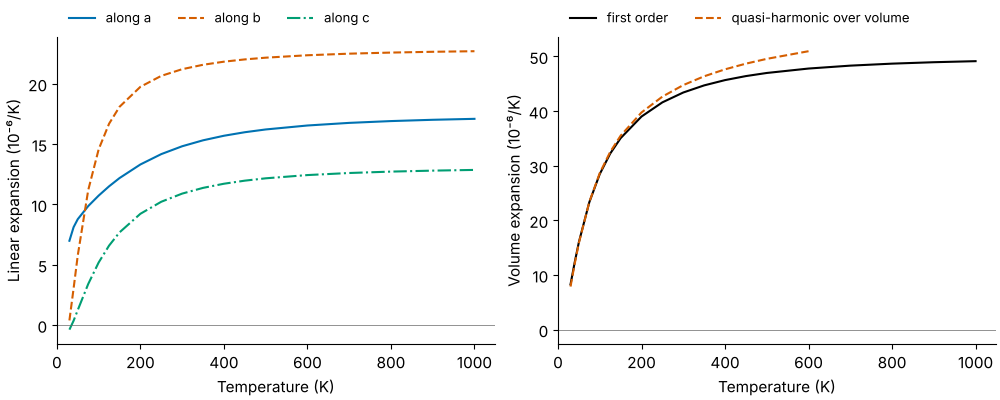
The coefficients of thermal expansion of S15, along the conventional cell's axes to first order (left) and of its volume (right). The quasi-harmonic curve ends where its least free energy leaves the volumes in the fit, or at 1,000 K.

#### The quasi-harmonic approximation over volume

At each of these volumes the cell's shape and the atoms were relaxed in the static potential, and the phonons were calculated again. Energies are in meV per atom, the static one being measured from the static minimum.

| Change (%) | Volume (Å³/atom) | Static energy | Static pressure (GPa) | Lowest mode (THz) | Mean (THz) | Phonons' free energy at 0 K | 300 K | 600 K | 900 K | In the fit |
| --- | --- | --- | --- | --- | --- | --- | --- | --- | --- | --- |
| −3.5 | 11.670 | 2.91 | 2.298 | 0.13 | 14.376 | 89.18 | 63.60 | −13.66 | −125.23 | yes |
| −2.0 | 11.851 | 0.92 | 1.245 | 0.15 | 14.277 | 88.57 | 62.44 | −15.69 | −128.18 | yes |
| −1.0 | 11.972 | 0.22 | 0.601 | 0.11 | 14.214 | 88.18 | 61.68 | −17.03 | −130.14 | yes |
| 0.0 | 12.093 | 0.00 | 0.000 | 0.10 | 14.153 | 87.80 | 60.91 | −18.41 | −132.16 | yes |
| 1.0 | 12.214 | 0.21 | −0.555 | 0.09 | 14.094 | 87.43 | 60.13 | −19.80 | −134.19 | yes |
| 2.0 | 12.335 | 0.82 | −1.054 | 0.09 | 14.037 | 87.08 | 59.32 | −21.26 | −136.33 | yes |
| 3.5 | 12.516 | 2.37 | −1.646 | 0.08 | 13.969 | 86.65 | 58.48 | −22.77 | −138.53 | yes |
| 5.0 | 12.698 | 4.50 | −2.100 | 0.03i | 13.908 | 86.28 | 57.55 | −24.48 | −141.05 | no |
| 7.0 | 12.940 | 7.56 | −1.426 | 0.88i | 13.884 | 86.16 | 57.63 | −23.59 | −139.00 | no |
| 9.5 | 13.242 | 9.10 | −0.483 | 0.14i | 13.911 | 86.29 | 56.22 | −27.53 | −145.77 | no |

Modes that are imaginary or under 0.1 THz are left out of the sums, and take their entropy with them. So the fit uses the longest run of volumes round the static one in which a real lowest mode keeps a third of its frequency, the share that is left out changes by under 0.05%, the cell relaxed, and the results lie on smooth curves.

The static energy is fitted by a third-order Birch–Murnaghan curve, which gives the calculated pressures within 0.05 GPa, and the phonons' free energy by a parabola, which misses it at 300 K by at most 0.111 meV per atom. Their sum F is least at the equilibrium volume. There B = V·∂²F/∂V², α = (∂s/∂V)/B with s the entropy, and Cp = Cv + T·V·B·α².

| T (K) | Volume (Å³/atom) | B (GPa) | α volume (10⁻⁶/K) | The same to first order | Cp (J/(K mol of atoms)) |
| --- | --- | --- | --- | --- | --- |
| 0 | 12.1947 | 55.6 | 0.0 | 0.0 | 0.000 |
| 50 | 12.1988 | 55.4 | 15.9 | 16.0 | 3.101 |
| 75 | 12.2047 | 55.2 | 23.4 | 23.3 | 5.386 |
| 100 | 12.2127 | 54.9 | 28.7 | 28.5 | 7.467 |
| 125 | 12.2220 | 54.6 | 32.5 | 32.2 | 9.279 |
| 150 | 12.2324 | 54.3 | 35.5 | 35.1 | 10.846 |
| 200 | 12.2557 | 53.6 | 39.8 | 39.0 | 13.421 |
| 250 | 12.2809 | 52.9 | 42.7 | 41.6 | 15.455 |
| 300 | 12.3077 | 52.2 | 44.8 | 43.4 | 17.093 |
| 350 | 12.3359 | 51.5 | 46.4 | 44.7 | 18.425 |
| 400 | 12.3649 | 50.8 | 47.6 | 45.7 | 19.512 |
| 450 | 12.3947 | 50.1 | 48.7 | 46.4 | 20.407 |
| 500 | 12.4254 | 49.4 | 49.6 | 47.0 | 21.147 |
| 600 | 12.4881 | 48.1 | 51.0 | 47.8 | 22.287 |

By 700 K the least free energy has left the volumes in the fit, and no value is given.

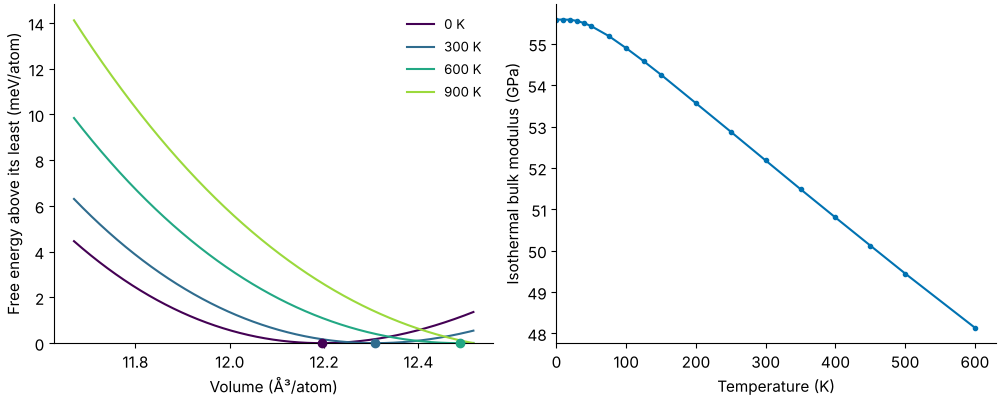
The fitted quasi-harmonic free energy of S15 against volume, each curve measured from its own lowest value, with a dot on each minimum that lies inside the range (left). The bulk modulus is the curvature at the minimum (right).

#### Error bars

The first-order calculation was repeated with a supercell of 1539 atoms, a mesh of 8×6×6 and strains of ±1.0%. Its lowest mode is 0.52i THz. At 300 K the two runs give the following.

| Run | α along a (10⁻⁶/K) | along b | along c | α volume | γ = αBV/Cv | Static B (GPa) | Cp (J/(K mol of atoms)) | Entropy (J/(K mol of atoms)) |
| --- | --- | --- | --- | --- | --- | --- | --- | --- |
| Main | 14.82 | 21.21 | 10.90 | 43.41 | 1.09 | 57.74 | 17.08 | 18.28 |
| Repeated | 13.29 | 21.29 | 11.02 | 42.48 | 1.06 | 57.61 | 17.06 | 18.27 |

The fit over volume was repeated without an outer volume.

| Fit | B (GPa) | α volume (10⁻⁶/K) |
| --- | --- | --- |
| All volumes | 52.18 | 44.76 |
| Without the smallest | 54.11 | 42.41 |
| Without the largest | 49.60 | 54.65 |

| Value | Source | Arithmetic | Change |
| --- | --- | --- | --- |
| Volume expansion, first order (10⁻⁶/K) | supercell, mesh and strain | 42.48 − 43.41 | −0.93 |
| Volume expansion, first order (10⁻⁶/K) | the two theories | 44.76 − 43.41 | 1.35 |
| Volume expansion, quasi-harmonic over volume (10⁻⁶/K) | the two theories | 43.41 − 44.76 | −1.35 |
| Volume expansion, quasi-harmonic over volume (10⁻⁶/K) | the fit's range | 54.65 − 44.76 | 9.89 |
| Grüneisen parameter, αBV/Cv | supercell, mesh and strain | 1.06 − 1.09 | −0.03 |
| Grüneisen parameter, αBV/Cv | the two theories | 1.35 × 0.0250, which is BV/Cv in 10⁶ K | 0.03 |
| Cp (J/(K mol of atoms)) | supercell, mesh and strain | 17.06 − 17.08 | −0.02 |
| Cp (J/(K mol of atoms)) | the expansion's bar | 2 × 1.64/43.41 × 0.28, which is Cp − Cv | 0.02 |
| Vibrational entropy (J/(K mol of atoms)) | supercell, mesh and strain | 18.27 − 18.28 | −0.01 |
| Static bulk modulus (GPa) | supercell, mesh and strain | 57.61 − 57.74 | −0.13 |
| Bulk modulus, quasi-harmonic over volume (GPa) | the fit's range | 49.60 − 52.18 | −2.58 |

A value's bar is the root of the sum of the squares of its changes, and at least one in the last place that is printed.

### The polymorph's values

| At 300 K | Value | Error bar | The bar covers |
| --- | --- | --- | --- |
| Volume expansion, first order (10⁻⁶/K) | 43.4 | ±1.6 | supercell, mesh and strain; the two theories |
| Volume expansion, quasi-harmonic over volume (10⁻⁶/K) | 44.8 | ±10.0 | the two theories; the fit's range |
| Grüneisen parameter, αBV/Cv | 1.09 | ±0.04 | supercell, mesh and strain; the two theories |
| Cp (J/(K mol of atoms)) | 17.08 | ±0.03 | supercell, mesh and strain; the expansion's bar |
| Vibrational entropy (J/(K mol of atoms)) | 18.28 | ±0.01 | supercell, mesh and strain |
| Static bulk modulus (GPa) | 57.7 | ±0.1 | supercell, mesh and strain |
| Bulk modulus, quasi-harmonic over volume (GPa) | 52.2 | ±2.6 | the fit's range |
| Cp (J/(g K)) | 0.511 | ±0.001 | supercell, mesh and strain; the expansion's bar |
| Debye temperature of the hot limit, from the mean square frequency (K) | 1101 | not calculated | nothing |

The linear expansion of S15 at 300 K, to first order and in 10⁻⁶/K, is:

| Run | Along a | Along b | Along c | Least principal value | Middle | Greatest |
| --- | --- | --- | --- | --- | --- | --- |
| Main | 14.8 | 21.2 | 10.9 | 4.6 | 15.1 | 23.8 |
| Repeated with other settings | 13.3 | 21.3 | 11.0 | 3.7 | 15.5 | 23.3 |

As a test, six supercells were drawn from the harmonic phonons' own distribution of displacements, with zero-point motion. This is the rms force that the harmonic constants miss in them, as a share of the whole, at the first of 100, 300 and 600 K where it passes 40%. The test's supercell is smaller than the phonons', and has harmonic constants of its own. A large share need not shift an element's mean frequency much.

| T (K) | All atoms of S15 | N | O | P | V | Se | Yb |
| --- | --- | --- | --- | --- | --- | --- | --- |
| 300 | 27% | 26% | 28% | 21% | 23% | 22% | 59% |

No bar covers anharmonicity beyond the quasi-harmonic level or the functional's error. With the force constants interpolated between the supercell's own wave vectors, S15 has imaginary modes down to 0.17i THz, which are left out of any sum that meets them. At q = (0, −1/11, 1/11) in the conventional cell's reciprocal axes, interpolation gives 0.17i THz, and a supercell that holds that wave vector gives 0.28 THz. So that mode is an artefact of the interpolation. The potential has no spins, so magnetic order, its heat capacity and its coupling to the lattice are left out. For Yb in S15 59% of the rms force isn't harmonic at 300 K, so that element's motion is rough from there. No separate long-range electric term is added to the phonons, so the splitting of longitudinal from transverse optical modes is missing at Γ and rough near it. Values above room temperature assume that the phase survives.

The route over volume fits a parabola to the phonons' free energy and entropy. On the same volumes, other polynomials give:

| T (K) | Fit | Volume expansion (10⁻⁶/K) | Bulk modulus (GPa) |
| --- | --- | --- | --- |
| 300 | Parabola, as above | 44.8 | 52.2 |
| 300 | Cubic | 39.2 | 59.7 |
| 300 | Quartic | 38.9 | 64.3 |
| 600 | Parabola, as above | 51.0 | 48.1 |
| 600 | Cubic | 29.8 | 72.9 |
| 600 | Quartic | 19.4 | 108.5 |

So these quasi-harmonic values hang on the fit's order, which no bar covers. The higher orders also follow the noise more, so they don't replace the parabola's.

## Inelastic neutron scattering of polymorph S15

The phonons here are calculated in the learned interatomic potential that was used for the structure search.

A neutron that creates a phonon loses that phonon's energy, so the scattering at each momentum transfer Q maps the spectrum. For one mode of angular frequency ω and eigenvector e, the strength is |Σ b·exp(−Q·U·Q/2)·(Q·e)/√m|²·(n + 1)·ħ/(2ω). Σ runs over the primitive cell's N atoms, b is the natural element's coherent scattering length in pymatgen's table, U the atom's mean square displacement, m its mass and n the mode's occupation. The dynamical matrix is taken at Q with the atoms' positions in its phases, so e already holds the phase factor through which the atoms interfere. S(Q, E) is the sum of the strengths in an energy bin, averaged over the directions of Q, and divided by N and by the bin's width. Modes under 0.1 THz are left out.

### Polymorph S15

The phonons are the learned potential's, from a supercell of 3401 atoms. In each of 40 shells of Q, 0.25 1/Å thick, 100 vectors were drawn at random. The table gives S(Q, E) in thousandths of fm² per meV and atom, averaged over ranges of Q in 1/Å. Empty rows are skipped. Below the optical modes the scattering comes from few of the vectors, and is the least sure. Warming fills the low modes, but its thermal factor also weakens every one-phonon line, so the warm spectrum can lie under the cold one at high energies.

| Energy (meV) | 20 K, Q 0 to 2 | 20 K, Q 2 to 4 | 20 K, Q 4 to 6 | 20 K, Q 6 to 8 | 20 K, Q 8 to 10 | 300 K, Q 2 to 10 |
| --- | --- | --- | --- | --- | --- | --- |
| 0.0 to 2.6 | 0.9 | 14.2 | 23.9 | 31.9 | 58.8 | 220.3 |
| 2.6 to 5.2 | 2.5 | 28.5 | 64.2 | 129.6 | 190.6 | 395.1 |
| 5.2 to 7.8 | 4.2 | 33.4 | 90.3 | 158.0 | 243.8 | 352.9 |
| 7.8 to 10.3 | 3.5 | 27.1 | 79.2 | 136.9 | 190.3 | 228.7 |
| 10.3 to 12.9 | 4.6 | 34.3 | 92.6 | 172.6 | 229.7 | 224.4 |
| 12.9 to 15.5 | 4.3 | 29.3 | 83.8 | 142.0 | 199.6 | 165.8 |
| 15.5 to 18.1 | 4.7 | 31.0 | 86.6 | 152.6 | 211.6 | 153.5 |
| 18.1 to 20.7 | 2.8 | 19.6 | 54.5 | 93.4 | 139.0 | 90.8 |
| 20.7 to 23.3 | 3.2 | 19.8 | 58.3 | 97.1 | 149.8 | 90.7 |
| 23.3 to 25.8 | 1.6 | 10.4 | 31.3 | 50.3 | 70.5 | 42.9 |
| 25.8 to 28.4 | 2.4 | 14.2 | 40.0 | 74.3 | 106.5 | 58.5 |
| 28.4 to 31.0 | 2.5 | 21.3 | 57.8 | 102.9 | 141.5 | 74.5 |
| 31.0 to 33.6 | 1.8 | 13.1 | 33.3 | 59.9 | 82.2 | 42.6 |
| 33.6 to 36.2 | 1.5 | 13.2 | 31.8 | 59.8 | 82.2 | 40.6 |
| 36.2 to 38.8 | 1.6 | 10.7 | 28.4 | 51.5 | 72.3 | 34.9 |
| 38.8 to 41.3 | 1.2 | 6.8 | 19.1 | 31.1 | 45.9 | 21.6 |
| 41.3 to 43.9 | 2.0 | 13.2 | 31.8 | 55.1 | 88.6 | 38.9 |
| 43.9 to 46.5 | 1.4 | 6.8 | 17.6 | 30.4 | 48.0 | 20.4 |
| 46.5 to 49.1 | 0.5 | 3.1 | 8.1 | 14.9 | 22.5 | 9.5 |
| 49.1 to 51.7 | 0.6 | 3.8 | 9.7 | 17.1 | 23.6 | 10.7 |
| 51.7 to 54.3 | 0.7 | 4.4 | 11.2 | 18.0 | 29.2 | 12.3 |
| 54.3 to 56.8 | 0.7 | 3.5 | 9.3 | 16.3 | 27.1 | 10.6 |
| 56.8 to 59.4 | 0.7 | 3.6 | 9.9 | 18.6 | 27.1 | 11.4 |
| 59.4 to 62.0 | 1.0 | 4.8 | 12.4 | 21.2 | 32.3 | 13.5 |
| 62.0 to 64.6 | 0.6 | 2.7 | 7.7 | 14.6 | 21.9 | 8.9 |
| 64.6 to 67.2 | 0.6 | 3.2 | 9.3 | 16.6 | 25.7 | 10.4 |
| 67.2 to 69.8 | 0.1 | 0.4 | 1.3 | 2.1 | 4.0 | 1.4 |
| 69.8 to 72.4 | 0.4 | 2.5 | 7.4 | 12.0 | 19.0 | 7.6 |
| 72.4 to 74.9 | 0.1 | 0.5 | 1.6 | 3.8 | 5.3 | 2.1 |
| 74.9 to 77.5 | 0.4 | 2.4 | 8.2 | 13.0 | 23.5 | 8.5 |
| 77.5 to 80.1 | 0.1 | 0.5 | 1.6 | 2.2 | 3.3 | 1.5 |
| 80.1 to 82.7 | 0.4 | 2.4 | 7.0 | 11.5 | 18.8 | 7.4 |
| 82.7 to 85.3 | 0.2 | 1.6 | 4.0 | 6.9 | 10.7 | 4.4 |
| 87.9 to 90.4 | 0.5 | 2.8 | 12.6 | 19.1 | 26.0 | 9.2 |
| 90.4 to 93.0 | 0.6 | 3.1 | 12.6 | 20.8 | 27.4 | 10.1 |
| 93.0 to 95.6 | 0.1 | 0.6 | 1.7 | 3.3 | 4.3 | 1.8 |
| 95.6 to 98.2 | 0.1 | 0.7 | 1.5 | 3.0 | 4.4 | 1.8 |
| 98.2 to 100.8 | 0.4 | 1.9 | 4.2 | 9.4 | 13.3 | 5.3 |
| 100.8 to 103.4 | 0.5 | 6.4 | 18.4 | 31.8 | 45.7 | 16.9 |
| 103.4 to 105.9 | 0.3 | 2.1 | 4.5 | 10.1 | 14.3 | 5.2 |
| 105.9 to 108.5 | 0.5 | 2.4 | 5.6 | 10.9 | 15.6 | 6.1 |
| 108.5 to 111.1 | 0.0 | 0.0 | 0.0 | 0.0 | 0.0 | 0.0 |
| 111.1 to 113.7 | 0.2 | 1.2 | 2.1 | 5.0 | 6.7 | 2.6 |
| 113.7 to 116.3 | 0.2 | 1.1 | 2.4 | 5.4 | 6.9 | 2.8 |
| 116.3 to 118.9 | 0.0 | 0.0 | 0.0 | 0.0 | 0.0 | 0.0 |
| 118.9 to 121.4 | 0.0 | 0.3 | 0.4 | 1.2 | 1.0 | 0.5 |
| 121.4 to 124.0 | 0.0 | 0.3 | 0.4 | 1.7 | 1.8 | 0.7 |
| 124.0 to 126.6 | 0.0 | 0.4 | 0.7 | 2.0 | 1.7 | 0.9 |
| 126.6 to 129.2 | 0.2 | 1.2 | 3.1 | 5.2 | 7.2 | 2.9 |
| 129.2 to 131.8 | 0.3 | 1.5 | 3.6 | 7.2 | 10.4 | 3.9 |
| 131.8 to 134.4 | 0.6 | 1.7 | 6.1 | 9.2 | 13.5 | 4.4 |
| 134.4 to 137.0 | 0.4 | 1.0 | 2.4 | 5.3 | 7.3 | 2.8 |
| 137.0 to 139.5 | 0.1 | 0.9 | 1.5 | 3.2 | 4.6 | 1.8 |
| 139.5 to 142.1 | 0.0 | 0.0 | 0.0 | 0.0 | 0.0 | 0.0 |
| 142.1 to 144.7 | 0.1 | 0.6 | 0.8 | 2.7 | 2.8 | 1.3 |
| 144.7 to 147.3 | 0.1 | 1.0 | 1.4 | 4.0 | 3.9 | 1.9 |
| 147.3 to 149.9 | 0.0 | 0.4 | 0.5 | 1.8 | 1.8 | 0.8 |
| 149.9 to 152.5 | 0.0 | 0.1 | 0.1 | 0.4 | 0.6 | 0.2 |
| 165.4 to 168.0 | 0.4 | 5.4 | 8.0 | 14.8 | 27.9 | 8.6 |
| 168.0 to 170.5 | 0.0 | 0.5 | 0.9 | 1.2 | 3.2 | 0.9 |
| 188.6 to 191.2 | 0.0 | 0.5 | 1.0 | 2.1 | 3.9 | 1.2 |
| 191.2 to 193.8 | 0.3 | 3.9 | 6.9 | 11.6 | 22.4 | 7.0 |
| 193.8 to 196.4 | 0.0 | 0.0 | 0.0 | 0.0 | 0.2 | 0.0 |

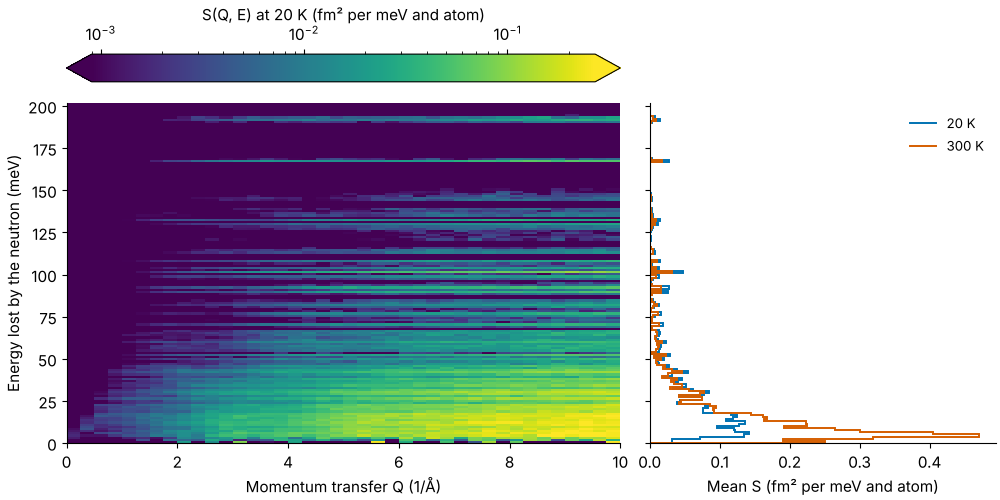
The coherent one-phonon scattering by a powder of S15 at 20 K (left, on a logarithmic scale), and its mean over Q from 2 to 10 1/Å at two temperatures (right). The speckle comes from sampling 100 vectors in each shell of Q.

These are the peaks of the mean spectrum at 20 K. A peak is a bin, 1.29 meV wide, that stands over three combined standard errors above the dip between it and any higher one. The search starts after the first bin that lies wholly above 0.1 THz, and at most the ten highest are listed.

| Energy (meV) | THz | S (fm² per meV and atom) | Standard error of S over ten batches of directions |
| --- | --- | --- | --- |
| 5.8 | 1.41 | 0.1414 | ±0.0042 |
| 12.3 | 2.97 | 0.1365 | ±0.0022 |
| 16.2 | 3.91 | 0.1247 | ±0.0025 |
| 26.5 | 6.40 | 0.0752 | ±0.0014 |
| 30.4 | 7.34 | 0.0846 | ±0.0012 |
| 34.2 | 8.28 | 0.0525 | ±0.0009 |
| 38.1 | 9.22 | 0.0461 | ±0.0009 |
| 42.0 | 10.15 | 0.0551 | ±0.0009 |
| 52.3 | 12.65 | 0.0293 | ±0.0005 |
| 101.4 | 24.52 | 0.0480 | ±0.0010 |

### Limits

As a test, six supercells were drawn from the harmonic phonons' own distribution of displacements, with zero-point motion. This is the rms force that the harmonic constants miss in them, as a share of the whole, at the first of 100, 300 and 600 K where it passes 40%. The test's supercell is smaller than the phonons', and has harmonic constants of its own. A large share need not shift an element's mean frequency much.

| T (K) | All atoms of S15 | N | O | P | V | Se | Yb |
| --- | --- | --- | --- | --- | --- | --- | --- |
| 300 | 27% | 26% | 28% | 21% | 23% | 22% | 59% |

The bars cover the sampling alone. Incoherent scattering, absorption, scattering by several phonons and the modes' widths are left out, as is which Q and E an instrument can reach. With the force constants interpolated between the supercell's own wave vectors, S15 has imaginary modes down to 0.17i THz, which are left out of any sum that meets them. At q = (0, −1/11, 1/11) in the conventional cell's reciprocal axes, interpolation gives 0.17i THz, and a supercell that holds that wave vector gives 0.28 THz. So that mode is an artefact of the interpolation. For Yb in S15 59% of the rms force isn't harmonic at 300 K, so that element's motion is rough from there. No separate long-range electric term is added to the phonons, so the splitting of longitudinal from transverse optical modes is missing at Γ and rough near it. The potential has no spins, and magnetic scattering is left out.

## Powder patterns and thermal motion of polymorph S15

DFT here is VASP in r²SCAN+rVV10.

The phonons here are calculated in the learned interatomic potential that was used for the structure search.

A powder pattern is how a laboratory would recognise the phase. The lines' places follow from the cell by Bragg's law, λ = 2d sin θ, and their strengths from the structure factor F = Σ f·exp(−2π² g·U·g)·exp(2πi g·r), summed over the atoms. Here g is the reciprocal vector of length 1/d, r an atom's place, U its tensor of mean square displacements, and f its scattering strength. For X-rays f starts at the atomic number and falls with sin θ/λ, and for neutrons it's a fixed length, which doesn't grow with the atomic number. Both come from standard tables for neutral, natural atoms. The wavelength is set to λ = 1.5406 Å (copper Kα₁) throughout.

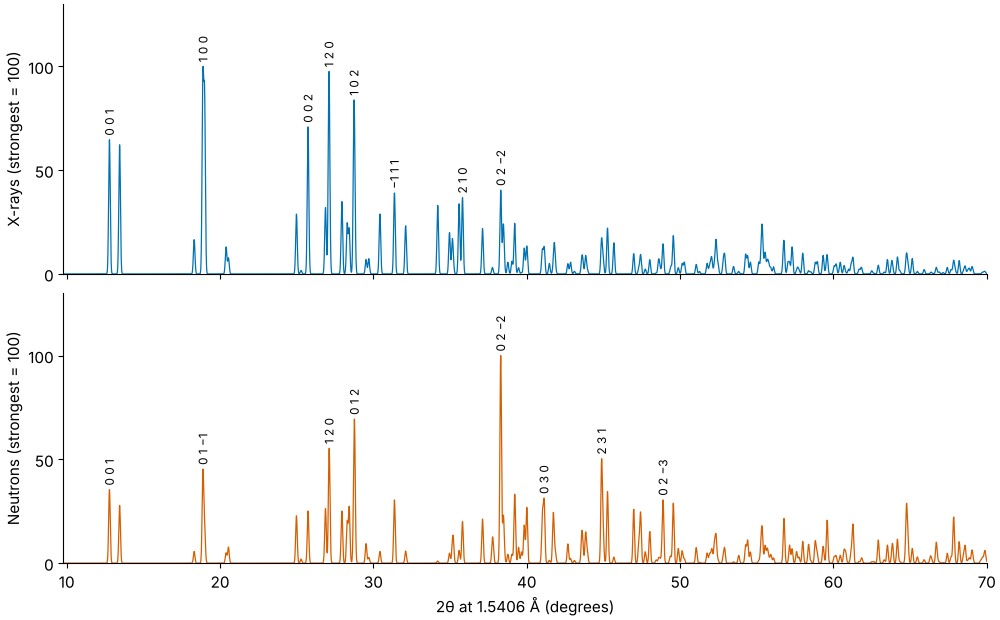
The calculated powder pattern of S15, for X-rays (top) and neutrons (bottom). Lines are given a full width of 0.12°, and some strong peaks are labelled, in the conventional cell of S15, by the reflection that adds the most at their top.

### Polymorph S15

DFT's static cell, in P1, has a = 5.117, b = 7.008 and c = 7.077 Å, with α = 83.7°, β = 76.5° and γ = 69.0°. The thermal strain comes from the learned potential's phonons in twelve strained cells. To first order it is the elastic compliance times Σ E·γ/V, where E is a mode's energy with its zero-point part, γ its Grüneisen tensor and V the volume. At 300 K that gives 0.63%, 0.76% and 0.47% along a, b and c. The cell then has a = 5.149, b = 7.061 and c = 7.111 Å, with α = 83.6°, β = 76.7° and γ = 68.7°, which is 1.8% larger in volume. The fractional coordinates are left as DFT's.

#### Thermal motion

An atom of mass m has U = Σ E·e·e*/(m·ω²), averaged over the mesh's wave vectors and summed over the branches, where E is a mode's energy with its zero-point part and e the atom's part of its eigenvector. These come from the learned potential's harmonic phonons, on a mesh of 12×8×8. A finite mesh misses a little of the longest waves' motion. At 300 K the distinct sites have the following, in Å², with B = 8π²U for the mean.

| Element and Wyckoff letter | x | y | z | Least U | Middle | Greatest | Mean U | B |
| --- | --- | --- | --- | --- | --- | --- | --- | --- |
| N a | 0.9606 | 0.3566 | 0.6418 | 0.0090 | 0.0110 | 0.0150 | 0.0117 | 0.92 |
| O a | 0.7657 | 0.3619 | 0.5574 | 0.0125 | 0.0153 | 0.0170 | 0.0149 | 1.18 |
| O a | 0.9581 | 0.9222 | 0.5529 | 0.0071 | 0.0112 | 0.0158 | 0.0113 | 0.90 |
| O a | 0.4036 | 0.4580 | 0.8977 | 0.0088 | 0.0123 | 0.0140 | 0.0117 | 0.92 |
| O a | 0.4481 | 0.1279 | 0.4590 | 0.0084 | 0.0119 | 0.0209 | 0.0137 | 1.09 |
| O a | 0.8285 | 0.4988 | 0.0679 | 0.0081 | 0.0132 | 0.0172 | 0.0128 | 1.01 |
| O a | 0.0234 | 0.2154 | 0.7703 | 0.0106 | 0.0131 | 0.0280 | 0.0172 | 1.36 |
| O a | 0.3418 | 0.7595 | 0.2627 | 0.0061 | 0.0123 | 0.0177 | 0.0120 | 0.95 |
| O a | 0.8484 | 0.7587 | 0.2992 | 0.0070 | 0.0096 | 0.0157 | 0.0107 | 0.85 |
| O a | 0.0819 | 0.4813 | 0.6012 | 0.0100 | 0.0186 | 0.0367 | 0.0217 | 1.72 |
| O a | 0.4950 | 0.8182 | 0.8711 | 0.0064 | 0.0088 | 0.0146 | 0.0099 | 0.78 |
| O a | 0.9769 | 0.8185 | 0.9200 | 0.0062 | 0.0114 | 0.0122 | 0.0099 | 0.78 |
| O a | 0.9487 | 0.0900 | 0.2194 | 0.0078 | 0.0084 | 0.0141 | 0.0101 | 0.80 |
| O a | 0.5126 | 0.0886 | 0.0844 | 0.0081 | 0.0098 | 0.0109 | 0.0096 | 0.76 |
| P a | 0.0266 | 0.8799 | 0.3404 | 0.0058 | 0.0069 | 0.0097 | 0.0075 | 0.59 |
| V a | 0.6971 | 0.7366 | 0.0923 | 0.0058 | 0.0070 | 0.0089 | 0.0072 | 0.57 |
| Se a | 0.3160 | 0.6845 | 0.7823 | 0.0058 | 0.0070 | 0.0083 | 0.0071 | 0.56 |
| Se a | 0.5590 | 0.2292 | 0.2447 | 0.0074 | 0.0084 | 0.0102 | 0.0087 | 0.68 |
| Yb a | 0.5757 | 0.1281 | 0.7524 | 0.0068 | 0.0085 | 0.0188 | 0.0114 | 0.90 |

| T (K) | Mean U of N | Mean U of O | Mean U of P | Mean U of V | Mean U of Se | Mean U of Yb |
| --- | --- | --- | --- | --- | --- | --- |
| 0 | 0.0030 | 0.0037 | 0.0017 | 0.0016 | 0.0014 | 0.0013 |
| 100 | 0.0050 | 0.0057 | 0.0031 | 0.0029 | 0.0030 | 0.0040 |
| 200 | 0.0082 | 0.0091 | 0.0052 | 0.0050 | 0.0054 | 0.0077 |
| 300 | 0.0117 | 0.0128 | 0.0075 | 0.0072 | 0.0079 | 0.0114 |
| 400 | 0.0152 | 0.0166 | 0.0097 | 0.0095 | 0.0104 | 0.0152 |
| 600 | 0.0223 | 0.0244 | 0.0144 | 0.0141 | 0.0155 | 0.0227 |
| 900 | 0.0331 | 0.0363 | 0.0214 | 0.0210 | 0.0231 | 0.0340 |

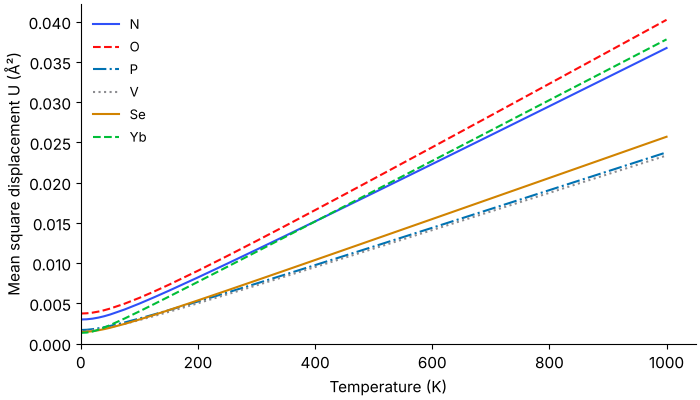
The harmonic mean square displacement along one direction in S15, averaged over directions and over each element's atoms. What remains at 0 K is zero-point motion.

#### The strongest X-ray line, worked through

For 1 1 0, d = 4.6689 Å, so 2θ = 18.99° and sin θ/λ = 0.1071 per Å. Each element's sum is over its atoms in the calculated cell of 19, and holds their phases and thermal factors.

| Element | f (electrons) | Sum, real part | Imaginary part |
| --- | --- | --- | --- |
| N | 6.08 | −0.405 | 0.902 |
| O | 7.15 | −0.050 | −0.120 |
| P | 12.92 | 0.827 | −0.551 |
| V | 20.21 | −0.909 | 0.403 |
| Se | 31.15 | 1.230 | −0.960 |
| Yb | 65.46 | −0.283 | −0.949 |

Adding f times each sum gives |F| = 86.8 electrons. The line's strength is |F|² times the number of equivalent reflections, 2, times the Lorentz and polarisation factor (1 + cos²2θ)/(sin²θ·cos θ) = 70.6. Neutrons have the same form without the factor 1 + cos²2θ.

#### Lines

From 2θ = 3.1° to 70°, 198 distinct reflections reach 1% of the strongest for X-rays or for neutrons. These are the 150 strongest. Reflections that overlap are listed apart.

| h k l | d (Å) | 2θ (°) | Equivalents | X-ray F (electrons) | X-ray strength (strongest = 100) | Neutron F (fm) | Neutron strength (strongest = 100) |
| --- | --- | --- | --- | --- | --- | --- | --- |
| 0 0 1 | 6.9170 | 12.79 | 2 | 51.4 | 78.7 | 15.8 | 64.4 |
| 0 1 0 | 6.5772 | 13.45 | 2 | 53.1 | 75.7 | 14.7 | 50.6 |
| 0 1 1 | 4.8406 | 18.31 | 2 | 37.5 | 20.1 | 9.0 | 10.3 |
| 1 0 0 | 4.6969 | 18.88 | 2 | 84.8 | 96.6 | 8.7 | 9.2 |
| 0 1 −1 | 4.6955 | 18.88 | 2 | 32.5 | 14.2 | 24.1 | 69.8 |
| 1 1 0 | 4.6689 | 18.99 | 2 | 86.8 | 100.0 | 16.2 | 31.0 |
| 1 1 1 | 4.3511 | 20.39 | 2 | 37.1 | 15.7 | 9.3 | 9.0 |
| 1 0 1 | 4.3187 | 20.55 | 2 | 28.7 | 9.3 | 11.8 | 14.0 |
| 1 0 −1 | 3.5613 | 24.98 | 2 | 68.4 | 35.0 | 24.4 | 41.5 |
| 0 0 2 | 3.4585 | 25.74 | 2 | 110.7 | 86.2 | 26.4 | 45.7 |
| 1 −1 0 | 3.3146 | 26.88 | 2 | 77.8 | 38.9 | 28.1 | 47.7 |
| 0 2 0 | 3.2886 | 27.09 | 2 | 97.8 | 60.4 | 15.6 | 14.5 |
| 1 2 0 | 3.2853 | 27.12 | 2 | 99.8 | 62.7 | 38.4 | 87.9 |
| 1 2 1 | 3.1902 | 27.95 | 2 | 84.7 | 42.4 | 28.5 | 45.6 |
| 1 −1 1 | 3.1522 | 28.29 | 2 | 71.0 | 29.0 | 25.4 | 35.4 |
| 1 1 2 | 3.1377 | 28.42 | 2 | 67.4 | 25.9 | 29.9 | 48.5 |
| 1 0 2 | 3.1053 | 28.73 | 2 | 112.2 | 70.1 | 27.4 | 39.9 |
| 0 1 2 | 3.1002 | 28.77 | 2 | 87.8 | 42.8 | 42.9 | 97.6 |
| 0 1 −2 | 3.0234 | 29.52 | 2 | 40.2 | 8.5 | 18.4 | 17.1 |
| 0 2 1 | 3.0057 | 29.70 | 2 | 41.5 | 8.9 | 10.0 | 5.0 |
| 0 2 −1 | 2.9356 | 30.43 | 2 | 84.4 | 35.1 | 14.6 | 10.2 |
| −1 1 1 | 2.8491 | 31.37 | 2 | 101.4 | 47.5 | 35.0 | 55.4 |
| 1 2 −1 | 2.7859 | 32.10 | 2 | 80.2 | 28.2 | 15.6 | 10.6 |
| 1 2 2 | 2.6201 | 34.19 | 2 | 102.4 | 40.1 | 6.9 | 1.8 |
| 1 −1 2 | 2.5644 | 34.96 | 2 | 81.4 | 24.2 | 15.4 | 8.7 |
| 2 1 1 | 2.5514 | 35.15 | 2 | 71.3 | 18.3 | 17.9 | 11.7 |
| 1 0 −2 | 2.5469 | 35.21 | 2 | 36.7 | 4.8 | 22.0 | 17.7 |
| 1 1 −2 | 2.5207 | 35.59 | 2 | 108.2 | 41.1 | 17.7 | 11.2 |
| 2 1 0 | 2.5056 | 35.81 | 2 | 113.6 | 44.7 | 32.1 | 36.5 |
| 0 2 2 | 2.4203 | 37.12 | 2 | 91.2 | 26.6 | 34.1 | 38.6 |
| 2 2 1 | 2.3804 | 37.76 | 2 | 34.8 | 3.7 | 23.8 | 18.2 |
| 2 0 1 | 2.3770 | 37.82 | 2 | 7.0 | 0.2 | 15.5 | 7.7 |
| 2 0 0 | 2.3484 | 38.30 | 2 | 66.2 | 13.1 | 51.4 | 82.8 |
| 0 2 −2 | 2.3478 | 38.31 | 2 | 110.0 | 36.1 | 56.6 | 100.0 |
| 1 −2 0 | 2.3380 | 38.47 | 2 | 96.3 | 27.4 | 35.0 | 37.9 |
| 2 2 0 | 2.3345 | 38.53 | 2 | 33.4 | 3.3 | 14.9 | 6.9 |
| 1 3 0 | 2.3208 | 38.77 | 2 | 48.6 | 6.9 | 15.8 | 7.7 |
| 0 0 3 | 2.3057 | 39.03 | 2 | 50.9 | 7.4 | 16.0 | 7.7 |
| 2 1 2 | 2.2956 | 39.21 | 2 | 98.6 | 27.6 | 38.2 | 43.7 |
| 1 3 1 | 2.2946 | 39.23 | 2 | 28.5 | 2.3 | 24.1 | 17.4 |
| 1 1 3 | 2.2815 | 39.47 | 2 | 36.2 | 3.7 | 21.6 | 13.9 |
| 1 −2 1 | 2.2710 | 39.66 | 2 | 16.6 | 0.8 | 18.3 | 9.8 |
| 1 0 3 | 2.2611 | 39.84 | 2 | 74.3 | 15.1 | 33.7 | 33.1 |
| −1 1 2 | 2.2520 | 40.00 | 2 | 77.6 | 16.3 | 41.0 | 48.7 |
| 2 1 −1 | 2.1992 | 41.01 | 2 | 44.5 | 5.1 | 13.4 | 5.0 |
| 1 2 −2 | 2.1988 | 41.01 | 2 | 51.8 | 6.9 | 28.9 | 23.2 |
| 0 1 3 | 2.1968 | 41.05 | 2 | 30.7 | 2.4 | 24.8 | 16.9 |
| 0 3 0 | 2.1924 | 41.14 | 2 | 76.3 | 14.9 | 42.7 | 50.2 |
| 2 2 2 | 2.1755 | 41.47 | 2 | 49.5 | 6.1 | 9.5 | 2.5 |
| −1 2 1 | 2.1628 | 41.73 | 2 | 38.5 | 3.7 | 39.1 | 40.9 |
| 2 0 2 | 2.1594 | 41.80 | 2 | 81.4 | 16.3 | 17.3 | 8.0 |
| 0 1 −3 | 2.1555 | 41.88 | 2 | 31.9 | 2.5 | 16.3 | 7.1 |
| 1 3 −1 | 2.1167 | 42.68 | 2 | 50.6 | 6.0 | 25.5 | 16.8 |
| 0 3 1 | 2.1085 | 42.86 | 2 | 54.3 | 6.9 | 12.5 | 4.0 |
| 2 2 −1 | 2.0748 | 43.59 | 2 | 56.7 | 7.2 | 29.6 | 21.8 |
| 0 3 −1 | 2.0718 | 43.65 | 2 | 54.3 | 6.6 | 22.7 | 12.8 |
| 1 2 3 | 2.0634 | 43.84 | 2 | 69.2 | 10.6 | 32.7 | 26.4 |
| 1 3 2 | 2.0585 | 43.95 | 2 | 33.1 | 2.4 | 19.7 | 9.5 |
| 1 −1 3 | 2.0191 | 44.85 | 2 | 36.7 | 2.8 | 14.2 | 4.7 |
| 2 3 1 | 2.0179 | 44.88 | 2 | 91.3 | 17.5 | 59.4 | 83.1 |
| 2 −1 1 | 2.0138 | 44.98 | 2 | 53.0 | 5.9 | 28.4 | 19.0 |
| 1 −2 2 | 2.0135 | 44.99 | 2 | 34.4 | 2.5 | 17.2 | 7.0 |
| 2 −1 0 | 2.0017 | 45.27 | 2 | 114.2 | 26.8 | 51.9 | 62.6 |
| 2 3 0 | 1.9845 | 45.68 | 2 | 95.2 | 18.3 | 15.1 | 5.2 |
| 2 1 3 | 1.9328 | 46.97 | 2 | 79.2 | 11.9 | 46.5 | 47.1 |
| 1 0 −3 | 1.9200 | 47.31 | 2 | 41.5 | 3.2 | 28.1 | 17.0 |
| 0 2 3 | 1.9155 | 47.42 | 2 | 77.9 | 11.2 | 45.0 | 43.5 |
| 1 1 −3 | 1.9040 | 47.73 | 2 | 39.4 | 2.8 | 21.6 | 9.9 |
| 2 3 2 | 1.8931 | 48.02 | 2 | 68.0 | 8.3 | 36.3 | 27.7 |
| 2 −1 2 | 1.8719 | 48.60 | 2 | 68.2 | 8.1 | 14.3 | 4.2 |
| 2 2 3 | 1.8638 | 48.82 | 2 | 38.0 | 2.5 | 19.3 | 7.6 |
| 0 2 −3 | 1.8614 | 48.89 | 2 | 97.7 | 16.5 | 50.4 | 51.9 |
| 2 0 3 | 1.8451 | 49.35 | 2 | 23.1 | 0.9 | 15.2 | 4.6 |
| 2 1 −2 | 1.8379 | 49.56 | 2 | 115.6 | 22.4 | 51.3 | 52.5 |
| 0 3 −2 | 1.8267 | 49.88 | 2 | 47.1 | 3.7 | 25.5 | 12.8 |
| 1 3 −2 | 1.8181 | 50.13 | 2 | 60.6 | 6.0 | 23.5 | 10.8 |
| 2 3 −1 | 1.8135 | 50.27 | 2 | 65.0 | 6.8 | 14.1 | 3.8 |
| −1 1 3 | 1.7876 | 51.05 | 2 | 59.7 | 5.6 | 26.8 | 13.6 |
| 1 −3 0 | 1.7648 | 51.76 | 2 | 64.1 | 6.2 | 21.8 | 8.8 |
| 2 2 −2 | 1.7598 | 51.92 | 2 | 53.3 | 4.3 | 20.2 | 7.5 |
| 1 1 4 | 1.7555 | 52.05 | 2 | 61.6 | 5.7 | 15.5 | 4.4 |
| 1 4 0 | 1.7544 | 52.09 | 2 | 43.9 | 2.9 | 20.5 | 7.7 |
| 1 2 −3 | 1.7497 | 52.24 | 2 | 61.0 | 5.5 | 30.1 | 16.6 |
| 1 4 1 | 1.7465 | 52.34 | 2 | 114.2 | 19.3 | 35.8 | 23.3 |
| 1 0 4 | 1.7427 | 52.47 | 2 | 65.6 | 6.3 | 12.8 | 3.0 |
| 1 −3 1 | 1.7319 | 52.82 | 2 | 68.6 | 6.8 | 17.8 | 5.7 |
| 0 0 4 | 1.7293 | 52.90 | 2 | 83.6 | 10.1 | 26.1 | 12.2 |
| 1 −2 3 | 1.7119 | 53.48 | 2 | 55.9 | 4.4 | 8.1 | 1.2 |
| −1 3 1 | 1.6889 | 54.27 | 2 | 91.0 | 11.3 | 29.9 | 15.3 |
| 0 1 4 | 1.6851 | 54.40 | 2 | 87.3 | 10.3 | 34.0 | 19.8 |
| 2 3 3 | 1.6800 | 54.58 | 2 | 72.1 | 7.0 | 23.9 | 9.7 |
| 2 4 1 | 1.6646 | 55.13 | 2 | 72.1 | 6.8 | 11.0 | 2.0 |
| 2 −2 1 | 1.6611 | 55.26 | 2 | 53.2 | 3.7 | 21.1 | 7.4 |
| 0 1 −4 | 1.6600 | 55.29 | 2 | 63.0 | 5.2 | 18.1 | 5.5 |
| 3 1 0 | 1.6589 | 55.33 | 2 | 99.8 | 13.0 | 32.0 | 17.0 |
| 1 4 −1 | 1.6580 | 55.37 | 2 | 96.1 | 12.0 | 25.4 | 10.7 |
| 1 2 4 | 1.6532 | 55.54 | 2 | 80.1 | 8.3 | 26.2 | 11.3 |
| 3 2 2 | 1.6494 | 55.68 | 2 | 71.4 | 6.5 | 26.5 | 11.6 |
| 3 1 2 | 1.6471 | 55.77 | 2 | 66.0 | 5.6 | 17.1 | 4.8 |
| 2 4 0 | 1.6427 | 55.93 | 2 | 41.2 | 2.2 | 19.3 | 6.1 |
| 1 4 2 | 1.6383 | 56.09 | 2 | 57.5 | 4.2 | 16.7 | 4.5 |
| 1 −1 4 | 1.6215 | 56.73 | 2 | 67.6 | 5.6 | 13.7 | 3.0 |
| −2 1 2 | 1.6202 | 56.78 | 2 | 114.1 | 16.0 | 48.3 | 37.2 |
| 0 3 3 | 1.6135 | 57.03 | 2 | 72.2 | 6.3 | 3.4 | 0.2 |
| 0 4 1 | 1.6108 | 57.14 | 2 | 71.3 | 6.2 | 31.5 | 15.7 |
| 2 1 4 | 1.6066 | 57.30 | 2 | 99.9 | 12.0 | 26.6 | 11.1 |
| 3 0 1 | 1.5992 | 57.59 | 2 | 34.3 | 1.4 | 25.0 | 9.8 |
| 2 4 2 | 1.5951 | 57.75 | 2 | 41.7 | 2.1 | 18.1 | 5.1 |
| 2 3 −2 | 1.5891 | 57.99 | 2 | 63.4 | 4.7 | 17.6 | 4.8 |
| 0 4 −1 | 1.5889 | 58.00 | 2 | 79.8 | 7.5 | 30.3 | 14.2 |
| −1 2 3 | 1.5794 | 58.38 | 2 | 40.3 | 1.9 | 32.8 | 16.4 |
| 2 2 4 | 1.5689 | 58.81 | 2 | 76.0 | 6.5 | 35.0 | 18.6 |
| −2 2 1 | 1.5665 | 58.91 | 2 | 29.0 | 0.9 | 19.6 | 5.8 |
| 3 0 0 | 1.5656 | 58.95 | 2 | 59.2 | 4.0 | 17.0 | 4.3 |
| 3 3 2 | 1.5565 | 59.32 | 2 | 83.1 | 7.7 | 24.0 | 8.6 |
| 3 3 0 | 1.5563 | 59.33 | 2 | 54.0 | 3.2 | 20.3 | 6.2 |
| 3 0 2 | 1.5507 | 59.57 | 2 | 71.5 | 5.6 | 24.6 | 8.9 |
| 0 2 4 | 1.5501 | 59.59 | 2 | 72.4 | 5.8 | 44.3 | 29.1 |
| 3 1 −1 | 1.5367 | 60.17 | 2 | 44.5 | 2.1 | 20.0 | 5.8 |
| 2 1 −3 | 1.5302 | 60.45 | 2 | 73.7 | 5.8 | 20.0 | 5.8 |
| 1 0 −4 | 1.5246 | 60.69 | 2 | 67.7 | 4.9 | 27.6 | 11.0 |
| 3 2 3 | 1.5223 | 60.80 | 2 | 27.6 | 0.8 | 24.9 | 8.9 |
| 1 1 −4 | 1.5143 | 61.15 | 2 | 72.7 | 5.5 | 26.1 | 9.7 |
| 0 2 −4 | 1.5117 | 61.27 | 2 | 95.3 | 9.4 | 48.6 | 33.5 |
| 1 4 3 | 1.4759 | 62.92 | 2 | 72.4 | 5.1 | 38.4 | 20.2 |
| 2 4 3 | 1.4634 | 63.52 | 2 | 86.0 | 7.1 | 31.9 | 13.7 |
| −1 1 4 | 1.4578 | 63.79 | 2 | 80.7 | 6.2 | 17.2 | 4.0 |
| 2 3 4 | 1.4565 | 63.86 | 2 | 57.1 | 3.1 | 33.8 | 15.3 |
| 3 3 3 | 1.4504 | 64.16 | 2 | 62.2 | 3.6 | 29.2 | 11.4 |
| 3 3 −1 | 1.4500 | 64.18 | 2 | 83.2 | 6.5 | 27.3 | 9.9 |
| 3 −1 1 | 1.4386 | 64.75 | 2 | 44.7 | 1.8 | 19.5 | 5.0 |
| 1 −3 3 | 1.4383 | 64.76 | 2 | 99.3 | 9.0 | 56.3 | 41.6 |
| 2 −2 3 | 1.4366 | 64.85 | 2 | 53.4 | 2.6 | 29.8 | 11.6 |
| 3 4 1 | 1.4364 | 64.86 | 2 | 54.3 | 2.7 | 22.7 | 6.8 |
| 2 −1 4 | 1.4309 | 65.14 | 2 | 84.1 | 6.4 | 30.0 | 11.7 |
| −2 2 2 | 1.4245 | 65.47 | 2 | 40.5 | 1.5 | 20.5 | 5.5 |
| 3 4 2 | 1.4084 | 66.32 | 2 | 10.6 | 0.1 | 18.6 | 4.4 |
| 3 −1 2 | 1.4011 | 66.70 | 2 | 59.9 | 3.1 | 33.5 | 14.2 |
| 1 −4 1 | 1.3879 | 67.42 | 2 | 67.2 | 3.8 | 26.4 | 8.6 |
| 2 5 1 | 1.3835 | 67.67 | 2 | 43.3 | 1.6 | 20.5 | 5.2 |
| 2 −3 1 | 1.3808 | 67.82 | 2 | 65.9 | 3.6 | 27.2 | 9.1 |
| 2 −3 0 | 1.3804 | 67.84 | 2 | 57.8 | 2.8 | 47.7 | 28.0 |
| 3 1 −2 | 1.3797 | 67.88 | 2 | 55.9 | 2.6 | 21.2 | 5.5 |
| 3 2 −2 | 1.3741 | 68.19 | 2 | 68.6 | 3.9 | 28.6 | 10.0 |
| 2 3 −3 | 1.3739 | 68.20 | 2 | 69.7 | 4.0 | 26.9 | 8.8 |
| −1 3 3 | 1.3672 | 68.59 | 2 | 74.1 | 4.5 | 34.8 | 14.7 |
| 3 1 4 | 1.3595 | 69.03 | 2 | 66.7 | 3.6 | 28.4 | 9.7 |
| 1 5 −1 | 1.3477 | 69.72 | 2 | 36.7 | 1.1 | 20.1 | 4.8 |
| 0 1 −5 | 1.3456 | 69.85 | 2 | 42.0 | 1.4 | 26.0 | 8.0 |
| 2 5 2 | 1.3444 | 69.91 | 2 | 23.2 | 0.4 | 21.8 | 5.6 |

### Limits

As a test, six supercells were drawn from the harmonic phonons' own distribution of displacements, with zero-point motion. This is the rms force that the harmonic constants miss in them, as a share of the whole, at the first of 100, 300 and 600 K where it passes 40%. The test's supercell is smaller than the phonons', and has harmonic constants of its own. A large share need not shift an element's mean frequency much.

| T (K) | All atoms of S15 | N | O | P | V | Se | Yb |
| --- | --- | --- | --- | --- | --- | --- | --- |
| 300 | 27% | 26% | 28% | 21% | 23% | 22% | 59% |

Texture, absorption, anomalous scattering and diffuse scattering are left out. The neutron pattern is the nuclei's alone, with no magnetic lines. With the force constants interpolated between the supercell's own wave vectors, S15 has imaginary modes down to 0.17i THz, which are left out of any sum that meets them. At q = (0, −1/11, 1/11) in the conventional cell's reciprocal axes, interpolation gives 0.17i THz, and a supercell that holds that wave vector gives 0.28 THz. So that mode is an artefact of the interpolation. For Yb in S15 59% of the rms force isn't harmonic at 300 K, so that element's motion is rough from there. No separate long-range electric term is added to the phonons, so the splitting of longitudinal from transverse optical modes is missing at Γ and rough near it.

## Local structure and the atoms' vibrations of polymorph S15

The phonons here are calculated in the learned interatomic potential that was used for the structure search.

Total scattering and X-ray absorption fine structure see distances between atoms, blurred by vibration. Neighbours tend to move together, so the blur is less than their separate motions would give. For two atoms joined by the unit vector d, the mean square relative displacement is σ² = d·U₁·d + d·U₂·d − 2⟨(d·u₁)(d·u₂)⟩, where U is an atom's own mean square displacement and the last term is summed over all the phonons with their phases.

### Polymorph S15

The phonons are the learned potential's, from a supercell of 3401 atoms and a mesh of 12×8×8 wave vectors. Distances are those of its static structure, with no thermal expansion.

#### Near contacts

Each row is a set of contacts that symmetry makes equal, in the first shell of its two elements. Two elements are listed if their shortest distance is within 1.25 times the larger of their nearest-neighbour distances. A shell ends at the widest gap in their distances that begins within 1.35 times the shortest. σ² is in Å². The last column is the share of the two atoms' separate motion at 300 K that their moving together removes.

| Pair | Length (Å) | In the primitive cell | σ² at 20 K | σ² at 100 K | σ² at 200 K | σ² at 300 K | σ² at 450 K | σ² at 600 K | Correlation |
| --- | --- | --- | --- | --- | --- | --- | --- | --- | --- |
| N–O | 1.214 | 1 | 0.0015 | 0.0015 | 0.0015 | 0.0015 | 0.0016 | 0.0017 | 93% |
| N–O | 1.261 | 1 | 0.0018 | 0.0018 | 0.0018 | 0.0018 | 0.0019 | 0.0021 | 93% |
| N–O | 1.274 | 1 | 0.0018 | 0.0018 | 0.0019 | 0.0019 | 0.0020 | 0.0022 | 91% |
| P–O | 1.495 | 1 | 0.0014 | 0.0014 | 0.0014 | 0.0014 | 0.0015 | 0.0016 | 89% |
| P–O | 1.518 | 1 | 0.0015 | 0.0015 | 0.0016 | 0.0016 | 0.0017 | 0.0019 | 88% |
| P–O | 1.534 | 1 | 0.0016 | 0.0016 | 0.0016 | 0.0017 | 0.0018 | 0.0021 | 88% |
| P–O | 1.591 | 1 | 0.0019 | 0.0019 | 0.0019 | 0.0020 | 0.0022 | 0.0025 | 88% |
| V–O | 1.573 | 1 | 0.0013 | 0.0013 | 0.0013 | 0.0014 | 0.0015 | 0.0016 | 91% |
| Se–O | 1.652 | 1 | 0.0015 | 0.0015 | 0.0015 | 0.0016 | 0.0018 | 0.0020 | 92% |
| Se–O | 1.654 | 1 | 0.0015 | 0.0015 | 0.0016 | 0.0016 | 0.0018 | 0.0021 | 90% |
| Se–O | 1.682 | 1 | 0.0016 | 0.0016 | 0.0017 | 0.0017 | 0.0020 | 0.0023 | 88% |
| Se–O | 1.747 | 1 | 0.0020 | 0.0021 | 0.0023 | 0.0025 | 0.0031 | 0.0038 | 82% |
| Se–O | 1.752 | 1 | 0.0020 | 0.0020 | 0.0021 | 0.0024 | 0.0029 | 0.0035 | 81% |
| Se–O | 1.820 | 1 | 0.0022 | 0.0023 | 0.0025 | 0.0028 | 0.0035 | 0.0043 | 84% |
| Yb–O | 2.219 | 1 | 0.0026 | 0.0029 | 0.0038 | 0.0049 | 0.0068 | 0.0087 | 78% |
| Yb–O | 2.299 | 1 | 0.0030 | 0.0034 | 0.0044 | 0.0058 | 0.0080 | 0.0103 | 61% |
| Yb–O | 2.330 | 1 | 0.0035 | 0.0041 | 0.0057 | 0.0077 | 0.0109 | 0.0142 | 61% |
| Yb–O | 2.355 | 1 | 0.0036 | 0.0039 | 0.0052 | 0.0069 | 0.0097 | 0.0126 | 66% |
| Yb–O | 2.382 | 1 | 0.0033 | 0.0040 | 0.0056 | 0.0075 | 0.0106 | 0.0138 | 54% |
| Yb–O | 2.419 | 1 | 0.0040 | 0.0053 | 0.0080 | 0.0111 | 0.0159 | 0.0209 | 42% |
| Yb–O | 2.585 | 1 | 0.0075 | 0.0127 | 0.0224 | 0.0326 | 0.0482 | 0.0640 | 18% |
| Yb–O | 2.672 | 1 | 0.0092 | 0.0194 | 0.0358 | 0.0527 | 0.0784 | 0.1042 | −18% |
| Yb–O | 2.708 | 1 | 0.0061 | 0.0124 | 0.0220 | 0.0320 | 0.0473 | 0.0627 | −13% |

Where a shell is narrow, a measurement sees its thermal σ² and the static variance of its lengths added together. By kind, and split at any gap of over 0.2 Å, these are:

| Pair | Contacts in the primitive cell | Mean length (Å) | Static variance (Å²) | Thermal σ² at 20 K (Å²) | At 300 K | Range of lengths (Å) | Range of σ² at 300 K |
| --- | --- | --- | --- | --- | --- | --- | --- |
| N–O | 3 | 1.250 | 0.0007 | 0.0017 | 0.0018 | 1.214 to 1.274 | 0.0015 to 0.0019 |
| P–O | 4 | 1.534 | 0.0013 | 0.0016 | 0.0017 | 1.495 to 1.591 | 0.0014 to 0.0020 |
| V–O | 1 | 1.573 | 0.0000 | 0.0013 | 0.0014 | 1.573 to 1.573 | 0.0014 to 0.0014 |
| Se–O | 6 | 1.718 | 0.0037 | 0.0018 | 0.0021 | 1.652 to 1.820 | 0.0016 to 0.0028 |
| Yb–O | 9 | 2.441 | 0.0265 | 0.0047 | 0.0179 | 2.219 to 2.708 | 0.0049 to 0.0527 |

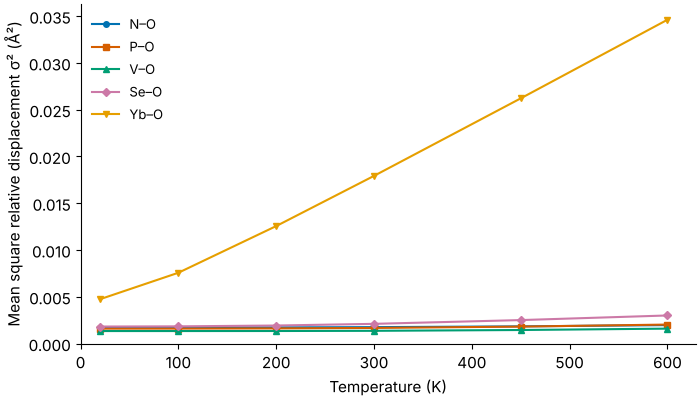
The mean σ² of each kind of near contact in S15. A stiff bond has a small value that rises slowly.

#### Pair distribution

Every pair within 13.5 Å adds a Gaussian of variance σ² at its distance. With ρᵢⱼ(r) the pairs of two elements per Å and per atom, each counted from both of its atoms, ρ the atoms per Å³ and w an element's weight, G(r) = Σ wᵢ·wⱼ·ρᵢⱼ(r)/(⟨w⟩²·r) − 4πr·ρ. Here ρ = 1/12.093. For X-rays w is taken as the atomic number, and for neutrons it is the natural element's scattering length in pymatgen's table. That length is negative for V, whose pairs with the other elements give negative peaks. At 300 K, in 1/Å²:

| r (Å) | X-rays | neutrons |
| --- | --- | --- |
| 1.20 | −0.92 | 0.61 |
| 1.30 | −1.06 | 0.34 |
| 1.40 | −1.43 | −1.40 |
| 1.50 | −0.46 | −0.07 |
| 1.60 | −0.01 | −0.26 |
| 1.70 | 0.41 | 0.41 |
| 1.80 | −0.24 | −0.72 |
| 1.90 | −0.93 | −1.87 |
| 2.00 | −1.72 | −2.09 |
| 2.10 | −1.68 | −1.54 |
| 2.20 | −0.56 | −0.49 |
| 2.30 | 0.32 | −0.41 |
| 2.40 | −0.01 | −0.14 |
| 2.50 | −0.58 | 1.01 |
| 2.60 | −0.61 | 1.80 |
| 2.70 | −0.48 | 1.82 |
| 2.80 | −0.40 | 1.32 |
| 2.90 | −0.45 | 0.85 |
| 3.00 | −1.56 | −0.34 |
| 3.10 | −1.60 | −0.76 |
| 3.20 | −1.49 | −0.82 |
| 3.30 | 0.35 | −0.69 |
| 3.40 | 1.75 | −0.34 |
| 3.50 | 1.69 | −0.12 |
| 3.60 | 2.97 | 0.13 |
| 3.70 | 2.18 | −0.23 |
| 3.80 | 0.79 | −0.66 |
| 3.90 | 0.07 | −0.66 |
| 4.00 | 0.10 | −0.01 |
| 4.10 | 0.12 | 0.53 |
| 4.20 | −0.16 | 0.55 |
| 4.30 | −0.43 | 0.52 |
| 4.40 | −0.58 | 0.76 |
| 4.50 | −1.08 | 0.59 |
| 4.60 | −1.64 | 0.01 |
| 4.70 | −1.50 | −0.44 |
| 4.80 | −0.75 | −0.44 |
| 4.90 | 0.09 | 0.16 |
| 5.00 | 0.69 | 0.73 |
| 5.10 | 1.22 | 0.82 |
| 5.20 | 0.83 | 0.40 |
| 5.30 | 0.36 | −0.17 |
| 5.40 | 0.56 | −0.42 |
| 5.50 | 0.21 | −0.49 |
| 5.60 | −0.62 | −0.41 |
| 5.70 | −0.88 | −0.33 |
| 5.80 | −0.89 | −0.45 |
| 5.90 | −0.99 | −0.77 |
| 6.00 | −1.07 | −1.16 |
| 6.10 | −0.85 | −1.19 |
| 6.20 | −0.87 | −0.95 |
| 6.30 | −0.41 | −0.48 |
| 6.40 | 0.31 | 0.03 |
| 6.50 | −0.02 | 0.16 |
| 6.60 | −0.69 | 0.11 |
| 6.70 | −0.70 | 0.20 |
| 6.80 | 0.35 | 0.67 |
| 6.90 | 2.53 | 1.52 |
| 7.00 | 4.29 | 1.94 |
| 7.10 | 3.04 | 1.02 |
| 7.20 | −0.14 | −0.47 |
| 7.30 | −1.39 | −0.72 |
| 7.40 | −0.81 | 0.11 |
| 7.50 | 0.05 | 0.79 |
| 7.60 | 1.17 | 1.08 |
| 7.70 | 1.53 | 1.03 |
| 7.80 | 0.34 | 0.55 |
| 7.90 | −0.67 | 0.05 |
| 8.00 | −0.58 | −0.23 |

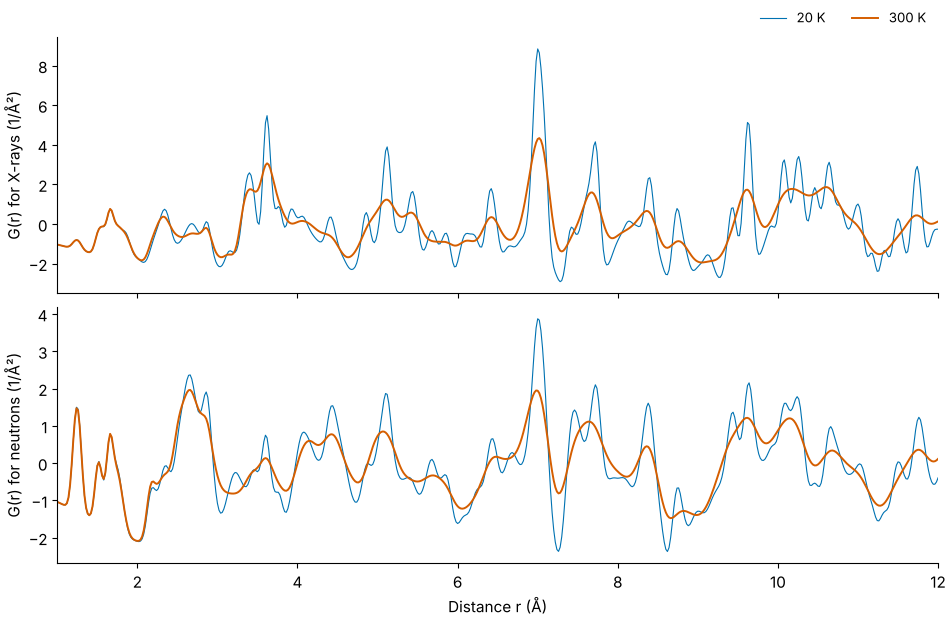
The reduced pair distribution function of S15 at 20 and 300 K, weighted for X-rays and for neutrons. The peaks' widths come from harmonic vibration alone, with no instrument's blur.

#### Kinetic energies and isotopes

An atom's kinetic energy K is half of its share of every mode's energy, and its mean force constant is its mass times its mean square angular frequency. K exceeds the classical 3kT/2 by an amount that, when hot, goes as the force constant over the mass, so among one element's sites the stiffest draws the heavy isotopes most. Modes too soft to count elsewhere are given their classical energy here. For a nominal isotope one unit heavier than the element's mean mass m, whether or not it has one, ln β = (K/kT − 3/2)/(m + 1), to first order in the mass. For the first site below at 300 K that is (96.433/25.852 − 1.5)/(14.01 + 1) = 148.61×10⁻³. Between two phases at equilibrium the difference of their 1000 ln β is the vibrational part of the fractionation, per thousand. In the heaviest elements the nucleus's size matters more.

| Element | Atoms | Nearest neighbour (Å) | K at 20 K (meV) | K at 300 K | K at 600 K | Force constant (N/m) | 1000 ln β at 300 K | At 600 K |
| --- | --- | --- | --- | --- | --- | --- | --- | --- |
| N | 1 | 1.214 | 89.479 | 96.433 | 115.638 | 984 | 148.61 | 49.08 |
| O | 1 | 1.261 | 47.534 | 61.904 | 91.523 | 388 | 52.62 | 15.89 |
| O | 1 | 1.495 | 50.127 | 62.522 | 91.801 | 394 | 54.03 | 16.21 |
| O | 1 | 1.654 | 41.703 | 55.797 | 87.194 | 258 | 38.73 | 10.97 |
| O | 1 | 1.652 | 43.803 | 57.071 | 87.936 | 278 | 41.63 | 11.81 |
| O | 1 | 1.573 | 41.849 | 57.469 | 88.693 | 306 | 42.53 | 12.67 |
| O | 1 | 1.274 | 44.515 | 60.093 | 90.350 | 354 | 48.50 | 14.56 |
| O | 1 | 1.518 | 48.169 | 61.284 | 90.959 | 369 | 51.21 | 15.25 |
| O | 1 | 1.534 | 49.975 | 62.123 | 91.281 | 375 | 53.12 | 15.62 |
| O | 1 | 1.214 | 46.267 | 63.050 | 92.897 | 442 | 55.23 | 17.45 |
| O | 1 | 1.752 | 41.478 | 54.457 | 86.155 | 226 | 35.68 | 9.78 |
| O | 1 | 1.747 | 43.265 | 55.703 | 86.900 | 247 | 38.51 | 10.63 |
| O | 1 | 1.591 | 48.852 | 60.081 | 89.594 | 321 | 48.48 | 13.70 |
| O | 1 | 1.682 | 44.283 | 56.658 | 87.556 | 266 | 40.69 | 11.38 |
| P | 1 | 1.495 | 59.690 | 69.769 | 96.188 | 996 | 37.49 | 11.27 |
| V | 1 | 1.573 | 33.980 | 51.223 | 84.602 | 602 | 9.27 | 2.62 |
| Se | 1 | 1.654 | 24.885 | 46.302 | 81.680 | 536 | 3.64 | 1.00 |
| Se | 1 | 1.652 | 24.491 | 46.631 | 81.916 | 570 | 3.80 | 1.05 |
| Yb | 1 | 2.219 | 10.057 | 40.000 | 78.184 | 174 | 0.27 | 0.07 |

### Limits

As a test, six supercells were drawn from the harmonic phonons' own distribution of displacements, with zero-point motion. This is the rms force that the harmonic constants miss in them, as a share of the whole, at the first of 100, 300 and 600 K where it passes 40%. The test's supercell is smaller than the phonons', and has harmonic constants of its own. A large share need not shift an element's mean frequency much.

| T (K) | All atoms of S15 | N | O | P | V | Se | Yb |
| --- | --- | --- | --- | --- | --- | --- | --- |
| 300 | 27% | 26% | 28% | 21% | 23% | 22% | 59% |

The motion is harmonic, so the peaks are symmetric. These values have no error bar of their own. With the force constants interpolated between the supercell's own wave vectors, S15 has imaginary modes down to 0.17i THz, which are left out of any sum that meets them. At q = (0, −1/11, 1/11) in the conventional cell's reciprocal axes, interpolation gives 0.17i THz, and a supercell that holds that wave vector gives 0.28 THz. So that mode is an artefact of the interpolation. The potential has no spins, so magnetic order, its heat capacity and its coupling to the lattice are left out. For Yb in S15 59% of the rms force isn't harmonic at 300 K, so that element's motion is rough from there. No separate long-range electric term is added to the phonons, so the splitting of longitudinal from transverse optical modes is missing at Γ and rough near it. The list of V–O contacts stops at a gap after 1.573 Å. The next, at 1.852 Å, is still a close one, so the count doesn't give the coordination number.

## Optical properties of YbVPSe2NO13 in polymorph S15

It is one ordered structure, in space group P1.

#### Set-up

The cell has 19 atoms, and these vectors in Å, which fix the axes x, y and z and all fractional coordinates: a₁ = (5.1173, 0.0000, 0.0000); a₂ = (2.5159, 6.5413, 0.0000); a₃ = (1.6478, 0.1988, 6.8800). The ground state is that of r²SCAN+rVV10 in VASP, at 600 eV on a 5×4×4 mesh, with 137 valence electrons. A Hubbard U − J of 5.1 eV on the f shell of Yb is added, as calculated in VASP for this composition, chosen within the range tried to match HSE06's moment, and the structure is kept as it was relaxed, without a U and with the relaxation's own spins. The spins are parallel, as in the relaxation, which need not be the lowest order.

```
       N       E                     dE             d eps       ncg     rms          rms(c)
DAV:   1     0.212540898777E+04    0.21254E+04   -0.69106E+04 26862   0.633E+03
DAV:   2     0.269119796958E+03   -0.18563E+04   -0.16722E+04 28582   0.168E+03
DAV:   3    -0.203301893122E+03   -0.47242E+03   -0.44532E+03 29596   0.499E+02
DAV:   4    -0.265293129284E+03   -0.61991E+02   -0.60616E+02 27736   0.165E+02
DAV:   5    -0.271454611850E+03   -0.61615E+01   -0.60744E+01 29056   0.502E+01
DAV:   6    -0.273569697210E+03   -0.21151E+01   -0.20913E+01 30136   0.203E+01    0.134E+02
DAV:   7    -0.206504137534E+03    0.67066E+02   -0.24860E+01 27728   0.898E+01    0.117E+02
DAV:   8    -0.214325429761E+03   -0.78213E+01   -0.10371E+02 28496   0.218E+02    0.916E+01
DAV:   9    -0.204483641752E+03    0.98418E+01   -0.30278E+01 28328   0.109E+02    0.352E+01
DAV:  10    -0.203762771540E+03    0.72087E+00   -0.57873E+00 29688   0.226E+01    0.562E+01
DAV:  11    -0.203689248054E+03    0.73523E-01   -0.95657E-01 26992   0.877E+00    0.571E+01
DAV:  12    -0.203544553478E+03    0.14469E+00   -0.25332E-01 30240   0.676E+00    0.487E+01
DAV:  13    -0.204754137783E+03   -0.12096E+01   -0.10431E+00 29088   0.298E+01    0.434E+01
DAV:  14    -0.205220708610E+03   -0.46657E+00   -0.61882E-01 29088   0.170E+01    0.117E+02
DAV:  15    -0.204620891618E+03    0.59982E+00   -0.84264E-01 28896   0.217E+01    0.132E+02
DAV:  16    -0.203962957058E+03    0.65793E+00   -0.87190E-01 27984   0.227E+01    0.300E+01
DAV:  17    -0.203888577002E+03    0.74380E-01   -0.15876E-01 28712   0.472E+00    0.263E+01
DAV:  18    -0.203771060761E+03    0.11752E+00   -0.82486E-02 29168   0.837E+00    0.973E+00
DAV:  19    -0.203730442951E+03    0.40618E-01   -0.85107E-02 29456   0.630E+00    0.492E+00
DAV:  20    -0.203731846237E+03   -0.14033E-02   -0.20423E-02 28304   0.296E+00    0.287E+00
DAV:  21    -0.203732382216E+03   -0.53598E-03   -0.38291E-03 29936   0.166E+00    0.292E+00
DAV:  22    -0.203732933570E+03   -0.55135E-03   -0.34294E-03 29208   0.380E-01    0.286E+00
DAV:  23    -0.203732903521E+03    0.30049E-04   -0.54779E-04 30040   0.174E-01    0.300E+00
DAV:  24    -0.203732895881E+03    0.76393E-05   -0.21052E-04 25432   0.117E-01    0.312E+00
DAV:  25    -0.203732972356E+03   -0.76474E-04   -0.11905E-05 13272   0.108E-01    0.291E+00
DAV:  26    -0.203733757895E+03   -0.78554E-03   -0.52310E-04 25184   0.169E+00    0.154E+00
DAV:  27    -0.203733759607E+03   -0.17122E-05   -0.23468E-04 26728   0.965E-02    0.159E+00
DAV:  28    -0.203734275032E+03   -0.51543E-03   -0.31470E-04 27640   0.478E-01    0.204E+00
DAV:  29    -0.203735291597E+03   -0.10166E-02   -0.74339E-04 25496   0.227E+00    0.300E+00
DAV:  30    -0.203735511189E+03   -0.21959E-03   -0.53108E-04 29888   0.118E+00    0.349E+00
DAV:  31    -0.203736115068E+03   -0.60388E-03   -0.77002E-04 25608   0.254E+00    0.320E+00
DAV:  32    -0.203736347455E+03   -0.23239E-03   -0.13466E-03 30072   0.164E+00    0.259E+00
DAV:  33    -0.203736675597E+03   -0.32814E-03   -0.91126E-04 29568   0.706E-01    0.298E+00
DAV:  34    -0.203736526740E+03    0.14886E-03   -0.37619E-04 29856   0.394E-01    0.284E+00
DAV:  35    -0.203736513971E+03    0.12769E-04   -0.27391E-05 16520   0.661E-02    0.285E+00
DAV:  36    -0.203736515724E+03   -0.17533E-05   -0.79567E-06 12488   0.241E-02
   1 F= -.20373652E+03 E0= -.20373652E+03  d E =-.212953E-36  mag=     0.9994
```

Its density was then held while many empty bands were found on other meshes. ε₂ is the sum of the squared dipoles of all the vertical transitions at each energy, integrated by tetrahedra, and ε₁ follows from it by the Kramers–Kronig relation. This treats electrons and holes as independent, so it has no excitons, no local fields and no transitions that need a phonon. These are the optical run's main settings.

```
ENCUT = 600
NBANDS = 149
ISMEAR = -5
SIGMA = 0.03
ISPIN = 2
LDAU = True
LDAUL = -1 -1 -1 -1 -1 3
LDAUU = 0.0 0.0 0.0 0.0 0.0 5.1
METAGGA = R2SCAN
LUSE_VDW = True
BPARAM = 11.95
CPARAM = 0.0093
ICHARG = 11
LOPTICS = True
OMEGAMAX = 120
NEDOS = 12001
CSHIFT = 1e-06
```

#### Convergence

On the 4×3×3 mesh VASP's real part begins with the static tensor:

```
  frequency dependent      REAL DIELECTRIC FUNCTION (independent particle, no local field effects) density-density
     E(ev)        X           Y           Z          XY          YZ          ZX
    0.000000    4.524113    4.141346    3.984628    0.138362    0.007321   -0.002232
```

On the 6×4×4 mesh VASP's real part begins with the static tensor:

```
  frequency dependent      REAL DIELECTRIC FUNCTION (independent particle, no local field effects) density-density
     E(ev)        X           Y           Z          XY          YZ          ZX
    0.000000    4.523086    4.154083    3.998255    0.137353    0.007410   -0.002227
```

| Mesh | Distinct points | Bands | Complete to (eV) | Least direct gap (eV) | ε₁(0) along x | Along y | Along z | Mean |
| --- | --- | --- | --- | --- | --- | --- | --- | --- |
| 4×3×3 | 19 | 152 | 27.4 | 2.146 | 4.524 | 4.141 | 3.985 | 4.217 |
| 6×4×4 | 52 | 160 | 29.11 | 2.141 | 4.523 | 4.154 | 3.998 | 4.225 |

A run is complete up to its top band's lowest level, measured from the valence top. VASP rounds the number of bands up to suit its processors, so two meshes can have unlike numbers. The finer mesh is the one used from here on. As a check, the static limit was also summed directly from the dipoles at the mesh's points, as ε = 1 + (8π e²/V) Σ w r²/ΔE, where r² is the squared dipole as a mean over x, y and z, with e² = 14.400 eV Å, V = 230.30 Å³ and w each point's weight with its spins. That gives 4.228, against 4.225 from VASP. Up to 25 eV, where both runs are complete, this sum is 4.111 on the coarser mesh and 4.103 on the finer. The table shows how this sum and the oscillator strengths build up with the transitions' energy.

| Up to (eV) | ε₁(0) so far | Electrons' worth of strength |
| --- | --- | --- |
| 3 | 1.132 | 0.16 |
| 4 | 1.459 | 0.84 |
| 5 | 1.739 | 1.81 |
| 6 | 2.091 | 3.61 |
| 7 | 2.439 | 6.06 |
| 8 | 2.684 | 8.35 |
| 9 | 2.893 | 10.86 |
| 10 | 3.074 | 13.59 |
| 12 | 3.342 | 19.05 |
| 14 | 3.549 | 24.80 |
| 16 | 3.696 | 30.35 |
| 18 | 3.838 | 37.23 |
| 20 | 3.951 | 43.99 |
| 22 | 4.031 | 49.81 |
| 24 | 4.085 | 54.53 |
| 26 | 4.119 | 58.13 |
| 28 | 4.144 | 61.13 |
| 30 | 4.163 | 63.87 |
| all | 4.228 | 77.61 |

A complete set of bands would give about the cell's 137 electrons, so 59 are missing, all in transitions above 29.11 eV. One electron's strength at the energy ΔE adds (4π e² ħ²/mV)/ΔE² = 5.99 eV²/ΔE² to the static permittivity. So the permittivity here is too low, by at most 59 × 5.99/29.11² = 0.42, and by less as far as those transitions lie higher.

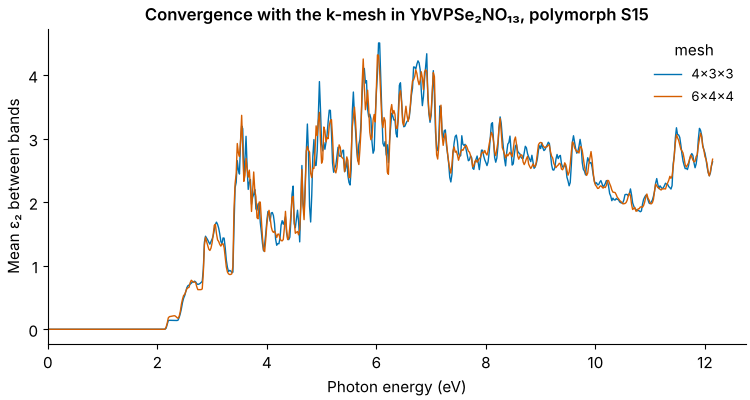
The mean ε₂ of transitions between bands on each k-mesh, as calculated, with no shift and no further smoothing.

#### The gap

The band edges were sought on the finer mesh and in a further run at the held density, at Γ and at the points where the band edges lay without a U. These are VASP's levels in eV round the gap, where the edges and the least direct gap lie.

```
 spin component 2
 k-point     1 :       0.0000    0.5000    0.5000
  band No.  band energies     occupation
     67       2.0551      1.00000
     68       2.3346      1.00000
     69       4.4753      0.00000
     70       4.8788      0.00000
 spin component 1
 k-point    11 :       0.0000    0.5000    0.0000
  band No.  band energies     occupation
     68       2.0989      1.00000
     69       2.3056      1.00000
     70       4.4670      0.00000
     71       5.7325      0.00000
```

So r²SCAN+rVV10+U has the valence top at (0, 0.5, 0.5), spin 2 and the conduction bottom at (0, 0.5, 0), spin 1, and its gap is 4.4670 − 2.3346 = 2.132 eV. The least direct gap is 2.141 eV, at (0, 0.5, 0.5), spin 2.

A semilocal functional tends to make gaps too narrow, so the levels were calculated again in the hybrid HSE06, with no U. A gap needs fewer k-points than a spectrum does. It was run at 500 eV on a 3×2×2 mesh, with the points where the band edges lay without a U added at no weight where the mesh lacks them. r²SCAN+U was run first with the same settings and no rVV10, to give the starting orbitals and a gap to compare with.

```
 spin component 1
 k-point     1 :       0.0000    0.0000    0.0000
  band No.  band energies     occupation
     68       2.1011      1.00000
     69       2.2834      1.00000
     70       4.5001      0.00000
     71       5.6902      0.00000
 k-point     2 :       0.3333    0.0000    0.0000
  band No.  band energies     occupation
     68       1.9213      1.00000
     69       2.2043      1.00000
     70       4.8339      0.00000
     71       5.6943      0.00000
 k-point     3 :       0.0000    0.5000    0.0000
  band No.  band energies     occupation
     68       2.1187      1.00000
     69       2.3174      1.00000
     70       4.4937      0.00000
     71       5.7602      0.00000
 k-point     4 :       0.3333    0.5000    0.0000
  band No.  band energies     occupation
     68       2.0526      1.00000
     69       2.1949      1.00000
     70       4.8357      0.00000
     71       5.7663      0.00000
 k-point     5 :       0.0000    0.0000    0.5000
  band No.  band energies     occupation
     68       1.9981      1.00000
     69       2.2877      1.00000
     70       4.5038      0.00000
     71       5.7008      0.00000
 k-point     6 :       0.3333    0.0000    0.5000
  band No.  band energies     occupation
     68       1.9659      1.00000
     69       2.2407      1.00000
     70       4.8565      0.00000
     71       5.7099      0.00000
 k-point     7 :       0.0000    0.5000    0.5000
  band No.  band energies     occupation
     68       2.0671      1.00000
     69       2.3433      1.00000
     70       4.5023      0.00000
     71       5.7582      0.00000
 k-point     8 :       0.3333    0.5000    0.5000
  band No.  band energies     occupation
     68       2.0272      1.00000
     69       2.1921      1.00000
     70       4.8556      0.00000
     71       5.7828      0.00000
 k-point     9 :      -0.5000    0.0000   -0.5000
  band No.  band energies     occupation
     68       1.9215      1.00000
     69       2.2604      1.00000
     70       4.9394      0.00000
     71       5.7118      0.00000
 spin component 2
 k-point     1 :       0.0000    0.0000    0.0000
  band No.  band energies     occupation
     67       2.0992      1.00000
     68       2.2873      1.00000
     69       4.4995      0.00000
     70       4.8992      0.00000
 k-point     2 :       0.3333    0.0000    0.0000
  band No.  band energies     occupation
     67       1.9246      1.00000
     68       2.2081      1.00000
     69       4.8271      0.00000
     70       4.8941      0.00000
 k-point     3 :       0.0000    0.5000    0.0000
  band No.  band energies     occupation
     67       2.1165      1.00000
     68       2.3201      1.00000
     69       4.4939      0.00000
     70       4.9242      0.00000
 k-point     4 :       0.3333    0.5000    0.0000
  band No.  band energies     occupation
     67       2.0517      1.00000
     68       2.1969      1.00000
     69       4.8269      0.00000
     70       4.9119      0.00000
 k-point     5 :       0.0000    0.0000    0.5000
  band No.  band energies     occupation
     67       2.0028      1.00000
     68       2.2860      1.00000
     69       4.5032      0.00000
     70       4.8789      0.00000
 k-point     6 :       0.3333    0.0000    0.5000
  band No.  band energies     occupation
     67       1.9632      1.00000
     68       2.2427      1.00000
     69       4.8453      0.00000
     70       4.8778      0.00000
 k-point     7 :       0.0000    0.5000    0.5000
  band No.  band energies     occupation
     67       2.0699      1.00000
     68       2.3470      1.00000
     69       4.5018      0.00000
     70       4.8986      0.00000
 k-point     8 :       0.3333    0.5000    0.5000
  band No.  band energies     occupation
     67       2.0292      1.00000
     68       2.1925      1.00000
     69       4.8517      0.00000
     70       4.8854      0.00000
 k-point     9 :      -0.5000    0.0000   -0.5000
  band No.  band energies     occupation
     67       1.9244      1.00000
     68       2.2635      1.00000
     69       4.8614      0.00000
     70       4.9400      0.00000
```

Its gap is 4.4937 − 2.3470 = 2.147 eV, and its least direct gap among these few points 2.155 eV. The hybrid then took these settings and cycles.

```
ENCUT = 500
NBANDS = 80
ISPIN = 2
GGA = PE
LHFCALC = True
HFSCREEN = 0.20787
PRECFOCK = Fast
```

```
       N       E                     dE             d eps       ncg     rms          rms(c)
DAV:   1    -0.164677678943E+03   -0.16468E+03   -0.26338E+00  4560   0.248E+01    0.149E+01
DAV:   2    -0.164642904160E+03    0.34775E-01   -0.33701E-01  4864   0.981E+00    0.142E+01
DAV:   3    -0.164654195439E+03   -0.11291E-01   -0.83874E-02  5456   0.366E+00    0.113E+01
DAV:   4    -0.164646500167E+03    0.76953E-02   -0.22557E-02  5488   0.168E+00    0.873E+00
DAV:   5    -0.164647746696E+03   -0.12465E-02   -0.57452E-03  5152   0.635E-01    0.651E+00
DAV:   6    -0.164646399298E+03    0.13474E-02   -0.12230E-03  3840   0.747E-01    0.484E+00
DAV:   7    -0.164646278859E+03    0.12044E-03   -0.96834E-04  3216   0.396E-01
   1 F= -.16464628E+03 E0= -.16464628E+03  d E =-.316601E-50  mag=     1.0000
```

These are its levels at every point that was run.

```
 spin component 1
 k-point     1 :       0.0000    0.0000    0.0000
  band No.  band energies     occupation
     68       1.3431      1.00000
     69       1.6581      1.00000
     70       5.0260      0.00000
     71       6.1073      0.00000
 k-point     2 :       0.3333    0.0000    0.0000
  band No.  band energies     occupation
     68       1.2103      1.00000
     69       1.5555      1.00000
     70       5.3833      0.00000
     71       6.1131      0.00000
 k-point     3 :       0.0000    0.5000    0.0000
  band No.  band energies     occupation
     68       1.3631      1.00000
     69       1.6729      1.00000
     70       5.0169      0.00000
     71       6.1882      0.00000
 k-point     4 :       0.3333    0.5000    0.0000
  band No.  band energies     occupation
     68       1.3475      1.00000
     69       1.5291      1.00000
     70       5.3859      0.00000
     71       6.1980      0.00000
 k-point     5 :       0.0000    0.0000    0.5000
  band No.  band energies     occupation
     68       1.2679      1.00000
     69       1.6556      1.00000
     70       5.0360      0.00000
     71       6.1208      0.00000
 k-point     6 :       0.3333    0.0000    0.5000
  band No.  band energies     occupation
     68       1.2382      1.00000
     69       1.5888      1.00000
     70       5.4136      0.00000
     71       6.1251      0.00000
 k-point     7 :       0.0000    0.5000    0.5000
  band No.  band energies     occupation
     68       1.3894      1.00000
     69       1.7029      1.00000
     70       5.0342      0.00000
     71       6.1923      0.00000
 k-point     8 :       0.3333    0.5000    0.5000
  band No.  band energies     occupation
     68       1.3687      1.00000
     69       1.4928      1.00000
     70       5.4125      0.00000
     71       6.2131      0.00000
 k-point     9 :      -0.5000    0.0000   -0.5000
  band No.  band energies     occupation
     68       1.1927      1.00000
     69       1.6015      1.00000
     70       5.5069      0.00000
     71       6.1270      0.00000
 spin component 2
 k-point     1 :       0.0000    0.0000    0.0000
  band No.  band energies     occupation
     67       1.3396      1.00000
     68       1.6628      1.00000
     69       5.0245      0.00000
     70       5.3653      0.00000
 k-point     2 :       0.3333    0.0000    0.0000
  band No.  band energies     occupation
     67       1.2146      1.00000
     68       1.5605      1.00000
     69       5.3396      0.00000
     70       5.3945      0.00000
 k-point     3 :       0.0000    0.5000    0.0000
  band No.  band energies     occupation
     67       1.3625      1.00000
     68       1.6760      1.00000
     69       5.0170      0.00000
     70       5.3957      0.00000
 k-point     4 :       0.3333    0.5000    0.0000
  band No.  band energies     occupation
     67       1.3483      1.00000
     68       1.5316      1.00000
     69       5.3480      0.00000
     70       5.4089      0.00000
 k-point     5 :       0.0000    0.0000    0.5000
  band No.  band energies     occupation
     67       1.2725      1.00000
     68       1.6548      1.00000
     69       5.0351      0.00000
     70       5.3404      0.00000
 k-point     6 :       0.3333    0.0000    0.5000
  band No.  band energies     occupation
     67       1.2366      1.00000
     68       1.5914      1.00000
     69       5.3207      0.00000
     70       5.4178      0.00000
 k-point     7 :       0.0000    0.5000    0.5000
  band No.  band energies     occupation
     67       1.3931      1.00000
     68       1.7071      1.00000
     69       5.0332      0.00000
     70       5.3640      0.00000
 k-point     8 :       0.3333    0.5000    0.5000
  band No.  band energies     occupation
     67       1.3717      1.00000
     68       1.4938      1.00000
     69       5.3413      0.00000
     70       5.4145      0.00000
 k-point     9 :      -0.5000    0.0000   -0.5000
  band No.  band energies     occupation
     67       1.1960      1.00000
     68       1.6052      1.00000
     69       5.3188      0.00000
     70       5.5075      0.00000
```

The valence top lies at (0, 0.5, 0.5) in spin 2 and the conduction bottom at (0, 0.5, 0) in spin 1, so the gap is 5.0169 − 1.7071 = 3.310 eV. Among these points the least direct gap is 3.326 eV, at (0, 0.5, 0.5). At the same settings the hybrid thus changes the gap by +1.163 eV. Those settings, with no rVV10, a lower cutoff and fewer points, take the gap from r²SCAN+rVV10+U's 2.132 to 2.147 eV, which no error bar here covers. Against the gap of the spectrum's own bands, HSE06's lies 3.3098 − 2.1324 = 1.1774 eV higher. Moving all their empty levels up by that puts their least direct gap at 2.141 + 1.177 = 3.32 eV.

These are the gaps within each spin, from the levels of those two runs.

| Spin | r²SCAN+U (eV) | HSE06 (eV) | Change |
| --- | --- | --- | --- |
| 1 | 2.151 | 3.314 | +1.163 |
| 2 | 2.147 | 3.310 | +1.163 |

For an error bar both were run again on a 2×2×2 mesh. First r²SCAN+U, then HSE06:

```
 spin component 2
 k-point     7 :       0.0000    0.5000    0.5000
  band No.  band energies     occupation
     67       2.0716      1.00000
     68       2.3508      1.00000
     69       4.4978      0.00000
     70       4.8999      0.00000
 spin component 1
 k-point     3 :       0.0000    0.5000    0.0000
  band No.  band energies     occupation
     68       2.1301      1.00000
     69       2.3198      1.00000
     70       4.4896      0.00000
     71       5.7532      0.00000
```

```
 spin component 2
 k-point     7 :       0.0000    0.5000    0.5000
  band No.  band energies     occupation
     67       1.3923      1.00000
     68       1.7057      1.00000
     69       5.0560      0.00000
     70       5.3515      0.00000
 spin component 1
 k-point     3 :       0.0000    0.5000    0.0000
  band No.  band energies     occupation
     68       1.3649      1.00000
     69       1.6711      1.00000
     70       5.0397      0.00000
     71       6.1920      0.00000
```

Here the gaps are 4.4896 − 2.3508 = 2.139 eV and 5.0397 − 1.7057 = 3.334 eV, so the hybrid's change is +1.195 eV. HSE06's gaps on the two meshes differ by |3.3098 − 3.3340| = 0.0242 eV.

Heavy atoms' orbitals make up part of the band edges, so r²SCAN+U was also run with spinors and spin–orbit coupling, self-consistently on a 3×2×2 mesh with the points where the band edges lay without a U added, and with the spins along z. These are the edges without the coupling, and then with it, where each level holds one electron.

```
 spin component 2
 k-point     7 :       0.0000    0.5000    0.5000
  band No.  band energies     occupation
     67       2.0695      1.00000
     68       2.3475      1.00000
     69       4.5012      0.00000
     70       4.8970      0.00000
 spin component 1
 k-point     3 :       0.0000    0.5000    0.0000
  band No.  band energies     occupation
     68       2.1188      1.00000
     69       2.3174      1.00000
     70       4.4933      0.00000
     71       5.7595      0.00000
```

```
 k-point    10 :       0.0000    0.5000    0.5000
  band No.  band energies     occupation
    134       2.0622      1.00000
    135       2.0656      1.00000
    136       2.3426      1.00000
    137       2.3457      1.00000
    138       4.4990      0.00000
    139       4.4996      0.00000
    140       4.8516      0.00000
    141       5.7511      0.00000
 k-point     4 :       0.0000    0.5000    0.0000
  band No.  band energies     occupation
    134       2.1149      1.00000
    135       2.1173      1.00000
    136       2.3156      1.00000
    137       2.3191      1.00000
    138       4.4911      0.00000
    139       4.4912      0.00000
    140       4.8727      0.00000
    141       5.7520      0.00000
```

The gap goes from 4.4933 − 2.3475 = 2.146 eV to 4.4911 − 2.3457 = 2.145 eV, a change of 0.000 eV. Added to HSE06's gap, that gives 3.31 eV. The spectrum below leaves the coupling out.

#### Which transitions are allowed

A transition's oscillator strength along an axis is f = ΔE |r|² / (ħ²/2m), with r the dipole between its two states, read from VASP's file WAVEDER. It is added up over degenerate levels, for one spin. ħ²/2m is 3.810 eV Å². Here and below, physical constants are CODATA's. V1 is the highest filled band and C1 the lowest empty one. Here a transition counts as allowed if f reaches 0.05 along some axis, as forbidden if it stays under 0.001, and as weak in between. These are the lowest at the points of the further run, among those from at most the 11 highest filled bands to at most the 7 lowest empty ones, with r²SCAN+rVV10+U's own energies.

At (0, 0.5, 0.5):

| ΔE (eV) | Spin | From | To | r² along x, y, z (Å²) | f along x | f along y | f along z | Kind |
| --- | --- | --- | --- | --- | --- | --- | --- | --- |
| 2.141 | 2 | V1 (O p 82%) | C1 (V d 85% and O p 11%) | 0.0001, 0.0013, 0.0429 | 0.0000 | 0.0007 | 0.0241 | weak |
| 2.144 | 1 | V1 (O p 82%) | C1 (V d 85% and O p 11%) | 0.0000, 0.0011, 0.0437 | 0.0000 | 0.0006 | 0.0246 | weak |
| 2.420 | 2 | V2 (O p 83%) | C1 (V d 85% and O p 11%) | 0.0614, 0.0016, 0.0018 | 0.0390 | 0.0010 | 0.0012 | weak |
| 2.423 | 1 | V2 (O p 83%) | C1 (V d 85% and O p 11%) | 0.0665, 0.0016, 0.0018 | 0.0423 | 0.0010 | 0.0011 | weak |
| 2.502 | 1 | V3 (O p 97%) | C1 (V d 85% and O p 11%) | 0.2415, 0.0002, 0.0119 | 0.1585 | 0.0002 | 0.0078 | allowed |
| 2.508 | 2 | V3 (O p 97%) | C1 (V d 85% and O p 11%) | 0.2566, 0.0001, 0.0086 | 0.1689 | 0.0001 | 0.0056 | allowed |
| 2.544 | 2 | V1 (O p 82%) | C2 (Yb f 98%) | 0.0046, 0.0065, 0.0034 | 0.0031 | 0.0044 | 0.0023 | weak |
| 2.616 | 1 | V4 (O p 96%) | C1 (V d 85% and O p 11%) | 0.0279, 0.0038, 0.0580 | 0.0191 | 0.0026 | 0.0398 | weak |
| 2.617 | 2 | V4 (O p 95%) | C1 (V d 85% and O p 11%) | 0.0130, 0.0037, 0.0619 | 0.0089 | 0.0025 | 0.0425 | weak |
| 2.661 | 2 | V5 (O p 95%) | C1 (V d 85% and O p 11%) | 0.0622, 0.0001, 0.0002 | 0.0434 | 0.0000 | 0.0001 | weak |
| 2.664 | 1 | V5 (O p 95%) | C1 (V d 85% and O p 11%) | 0.0617, 0.0000, 0.0003 | 0.0432 | 0.0000 | 0.0002 | weak |
| 2.824 | 2 | V2 (O p 83%) | C2 (Yb f 98%) | 0.0023, 0.0000, 0.0000 | 0.0017 | 0.0000 | 0.0000 | weak |

At (-0.5, 0, -0.5):

| ΔE (eV) | Spin | From | To | r² along x, y, z (Å²) | f along x | f along y | f along z | Kind |
| --- | --- | --- | --- | --- | --- | --- | --- | --- |
| 2.589 | 2 | V1 (O p 81%) | C1 (Yb f 98%) | 0.0001, 0.0042, 0.0000 | 0.0001 | 0.0029 | 0.0000 | weak |
| 2.662 | 2 | V1 (O p 81%) | C2 (V d 79% and O p 19%) | 0.0005, 0.0002, 0.0109 | 0.0003 | 0.0002 | 0.0076 | weak |
| 2.665 | 1 | V1 (O p 81%) | C1 (V d 79% and O p 19%) | 0.0004, 0.0003, 0.0120 | 0.0003 | 0.0002 | 0.0084 | weak |
| 2.928 | 2 | V2 (O p 88%) | C1 (Yb f 98%) | 0.0006, 0.0007, 0.0036 | 0.0005 | 0.0005 | 0.0028 | weak |
| 3.002 | 2 | V2 (O p 88%) | C2 (V d 79% and O p 19%) | 0.0010, 0.0018, 0.0003 | 0.0008 | 0.0014 | 0.0003 | weak |
| 3.004 | 1 | V2 (O p 88%) | C1 (V d 79% and O p 19%) | 0.0010, 0.0019, 0.0001 | 0.0008 | 0.0015 | 0.0001 | weak |
| 3.101 | 2 | V3 (O p 95%) | C1 (Yb f 98%) | 0.0037, 0.0069, 0.0022 | 0.0030 | 0.0056 | 0.0018 | weak |
| 3.147 | 2 | V4 (O p 96%) | C1 (Yb f 98%) | 0.0082, 0.0016, 0.0169 | 0.0068 | 0.0013 | 0.0139 | weak |
| 3.175 | 2 | V3 (O p 95%) | C2 (V d 79% and O p 19%) | 0.0013, 0.0011, 0.1691 | 0.0011 | 0.0009 | 0.1409 | allowed |
| 3.180 | 1 | V3 (O p 95%) | C1 (V d 79% and O p 19%) | 0.0011, 0.0010, 0.1794 | 0.0010 | 0.0008 | 0.1497 | allowed |
| 3.212 | 1 | V4 (O p 96%) | C1 (V d 79% and O p 19%) | 0.0011, 0.0000, 0.0566 | 0.0009 | 0.0000 | 0.0477 | weak |
| 3.220 | 2 | V4 (O p 96%) | C2 (V d 79% and O p 19%) | 0.0012, 0.0001, 0.0626 | 0.0010 | 0.0001 | 0.0529 | allowed |

At Γ:

| ΔE (eV) | Spin | From | To | r² along x, y, z (Å²) | f along x | f along y | f along z | Kind |
| --- | --- | --- | --- | --- | --- | --- | --- | --- |
| 2.197 | 2 | V1 (O p 79% and Se p 10%) | C1 (V d 84% and O p 12%) | 0.0796, 0.0047, 0.0056 | 0.0459 | 0.0027 | 0.0032 | weak |
| 2.201 | 1 | V1 (O p 79% and Se p 10%) | C1 (V d 84% and O p 12%) | 0.0774, 0.0043, 0.0057 | 0.0447 | 0.0025 | 0.0033 | weak |
| 2.392 | 1 | V2 (O p 97%) | C1 (V d 84% and O p 12%) | 0.0829, 0.0006, 0.0087 | 0.0521 | 0.0004 | 0.0055 | allowed |
| 2.394 | 2 | V2 (O p 97%) | C1 (V d 84% and O p 12%) | 0.0791, 0.0009, 0.0075 | 0.0497 | 0.0005 | 0.0047 | weak |
| 2.604 | 2 | V1 (O p 79% and Se p 10%) | C2 (Yb f 97%) | 0.0076, 0.0039, 0.0014 | 0.0052 | 0.0027 | 0.0010 | weak |
| 2.615 | 1 | V3 (O p 97%) | C1 (V d 84% and O p 12%) | 0.0069, 0.0000, 0.0088 | 0.0047 | 0.0000 | 0.0060 | weak |
| 2.618 | 2 | V3 (O p 96%) | C1 (V d 84% and O p 12%) | 0.0088, 0.0001, 0.0096 | 0.0060 | 0.0000 | 0.0066 | weak |
| 2.682 | 2 | V4 (O p 95%) | C1 (V d 84% and O p 12%) | 0.4027, 0.0009, 0.0032 | 0.2834 | 0.0006 | 0.0023 | allowed |
| 2.684 | 1 | V4 (O p 95%) | C1 (V d 84% and O p 12%) | 0.4066, 0.0008, 0.0028 | 0.2864 | 0.0006 | 0.0020 | allowed |
| 2.801 | 2 | V2 (O p 97%) | C2 (Yb f 97%) | 0.0050, 0.0032, 0.0031 | 0.0037 | 0.0023 | 0.0022 | weak |
| 2.836 | 1 | V5 (O p 94%) | C1 (V d 84% and O p 12%) | 0.1064, 0.0332, 0.0001 | 0.0792 | 0.0247 | 0.0001 | allowed |
| 2.840 | 2 | V5 (O p 90%) | C1 (V d 84% and O p 12%) | 0.0395, 0.0240, 0.0039 | 0.0294 | 0.0179 | 0.0029 | weak |

The lowest transition, at (0, 0.5, 0.5), goes from O p 82% to V d 85% and O p 11%. It is weak, with f = 0.024 along z. The lowest allowed one at the points listed lies 0.251 eV higher, at Γ.

#### The spectrum

These are rows of VASP's imaginary part, every 0.1 eV and then every 0.5, on the 6×4×4 mesh, from just under the gap, before any shift.

```
  frequency dependent IMAGINARY DIELECTRIC FUNCTION (independent particle, no local field effects) density-density
     E(ev)      X         Y         Z        XY        YZ        ZX
    1.900000    0.000000    0.000000    0.000000    0.000000    0.000000    0.000000
    2.000000    0.000000    0.000000    0.000000    0.000000    0.000000    0.000000
    2.100000    0.000000    0.000000    0.000000    0.000000    0.000000    0.000000
    2.200000    0.340317    0.030986    0.205468    0.004351   -0.059803   -0.023279
    2.300000    0.398540    0.028311    0.209156   -0.018699   -0.051084   -0.051267
    2.400000    0.447175    0.022627    0.145746   -0.046840   -0.019953   -0.047363
    2.500000    1.342271    0.036435    0.243732   -0.052645   -0.021893    0.000485
    2.600000    1.484380    0.141525    0.599635   -0.012496    0.013162   -0.118884
    2.700000    1.337167    0.156992    0.729484   -0.092167    0.057701   -0.281883
    2.800000    1.001703    0.072722    0.799800    0.005876    0.034314   -0.230035
    2.900000    2.807840    0.193229    1.131599    0.361272    0.024553   -0.052834
    3.000000    2.551804    0.163281    1.348852    0.278776    0.060781   -0.376728
    3.100000    2.126820    0.162543    1.909242    0.035665    0.047583   -0.880624
    3.200000    2.005473    0.189348    1.860218    0.097507    0.177036   -0.524841
    3.300000    1.567118    0.127047    0.926193    0.135908    0.003012   -0.294547
    3.400000    2.887474    1.165171    1.795074    0.583498    0.727290   -0.065997
    3.500000    4.949019    1.162093    2.032948    1.183243    0.220780   -0.480750
    3.600000    2.973012    0.717856    3.362068    0.235588    0.313258    0.375373
    3.700000    3.250912    1.793824    1.831460   -0.067508    0.493752   -0.020955
    3.800000    2.925491    1.865096    1.617062    0.215296    0.590163   -0.216360
    3.900000    1.945852    1.554378    1.695946    0.282716    0.615326    0.053943
    4.000000    1.874341    1.642882    1.447105    0.192194    0.631782   -0.128322
    4.100000    1.701188    1.754453    1.194218    0.345312    0.412666   -0.196643
    4.200000    1.696184    1.530695    1.303605    0.128705    0.643100   -0.357616
    4.300000    1.453273    1.649584    1.102022    0.282726    0.447274   -0.117265
    4.400000    1.666229    1.651253    1.008756    0.367171    0.374902   -0.141311
    4.500000    2.003414    1.666024    1.270320    0.150277    0.340065   -0.192751
    4.600000    1.942160    1.598206    1.147210    0.425497   -0.042368   -0.140505
    4.700000    2.859368    2.350286    0.911595    0.465689    0.392984    0.218081
    4.800000    3.552605    2.681291    1.042473    0.218062    0.065802    0.324160
    4.900000    4.826405    3.157077    1.816371    0.138384    0.259800    0.333736
    5.000000    4.106247    1.997868    1.731991    0.053203    0.326911    0.435929
    5.100000    5.433731    2.201923    1.435719   -0.071542    0.052091    0.311533
    5.200000    3.730456    3.403383    1.884030    0.423723   -0.008642    0.127859
    5.300000    3.616795    2.654175    1.909158    0.252415   -0.243335   -0.235496
    5.400000    3.127921    2.807664    2.243187    0.384663   -0.287034   -0.657781
    5.500000    2.390658    2.703614    2.020192   -0.139571    0.017845    0.040823
    5.600000    3.703526    3.992452    2.941607    0.117684   -0.725446    0.712614
    5.700000    2.402518    3.516425    2.611492    0.282925   -0.340839    0.207572
    5.800000    2.799420    4.298543    3.095982    1.009090   -0.797336   -0.260606
    5.900000    2.214266    2.225202    4.477784    0.212756   -0.051623    0.575565
    6.000000    4.610732    3.113457    3.652059    0.932670    0.339772    0.987779
    6.100000    3.594874    3.242055    3.023318    0.517968    0.691878    1.024246
    6.200000    2.655934    2.473617    2.281355   -0.030808   -0.066580    0.310696
    6.300000    3.496034    4.048512    2.578620   -0.798422   -0.223659    0.138753
    6.400000    3.414860    3.344389    2.990960   -0.413463    0.128121    0.612108
    6.500000    3.105630    3.865259    2.652684   -0.344307    0.199840    0.350469
    6.600000    2.459771    4.725039    2.919289   -0.265160   -0.396147    0.397208
    6.700000    2.741574    5.466326    3.671357   -0.406387   -0.858717    0.281522
    6.800000    2.555884    5.302978    3.894146   -0.508873   -1.111818    0.450384
    6.900000    2.760784    6.181199    3.244334   -0.064036   -0.607798    0.005480
    7.000000    2.297883    5.166059    2.719121   -0.178525   -0.654739    0.275337
    7.100000    2.322429    3.690729    2.109112   -0.038316   -0.314643    0.150068
    7.200000    2.210034    4.412226    2.328858    0.047840   -0.859360    0.104616
    7.300000    2.241240    4.006097    2.055400    0.133758   -0.525365    0.177083
    7.400000    2.226905    3.898785    2.330919   -0.156319   -0.331173    0.196077
    7.500000    2.069742    3.598024    2.270723   -0.091258    0.109342    0.133989
    7.600000    2.304972    3.529755    2.742513   -0.221942   -0.023904    0.046102
    7.700000    2.484783    3.455674    2.461070   -0.215782   -0.088069    0.076904
    7.800000    2.738294    2.846607    2.311601   -0.066329   -0.223637    0.111742
    7.900000    2.598740    2.956615    2.544576    0.043005   -0.228222    0.128893
    8.000000    2.589389    3.096954    2.600399    0.154196   -0.012628    0.036082
    8.100000    3.063803    3.407671    2.843131   -0.072097    0.233542    0.242177
    8.200000    2.309333    3.321580    2.918745    0.081353    0.147262    0.071859
    8.300000    2.408703    3.395417    2.729054    0.101242   -0.143470    0.075614
    8.400000    2.340721    2.944644    2.859075   -0.215247   -0.144875    0.113809
    8.500000    2.207990    3.160865    3.132975   -0.021721   -0.206046    0.037053
    8.600000    2.055045    2.965034    2.986828    0.085009   -0.251882    0.040560
    8.700000    1.948977    3.045807    2.759606   -0.034501   -0.125845   -0.033487
    8.800000    2.033956    3.000275    2.668572   -0.020005   -0.091047    0.144229
    8.900000    1.931845    3.253304    2.505095   -0.037203   -0.129380   -0.070817
    9.000000    2.341084    3.686400    2.790473    0.111443   -0.244427   -0.170157
    9.100000    2.391771    3.712585    2.537478   -0.043682   -0.111839   -0.122073
    9.200000    2.310164    3.467053    2.401325    0.051917   -0.124639    0.035438
    9.300000    2.234465    3.042240    2.461501    0.010798   -0.002870    0.176373
    9.400000    2.163843    2.807533    2.562794    0.141361    0.055766    0.172517
    9.500000    2.349011    2.596223    2.308216   -0.020544    0.051777    0.126421
    9.600000    3.149924    2.971006    2.682632   -0.019177    0.179480   -0.138235
    9.700000    2.463752    2.988776    2.853002   -0.120499    0.258577   -0.162115
    9.800000    2.364804    2.823216    2.513040   -0.052244    0.035438   -0.071334
    9.900000    2.679819    2.566713    2.812465    0.156654   -0.247037   -0.126393
   10.000000    2.212874    2.047626    2.524917    0.131501   -0.230722   -0.108279
   10.100000    2.247065    2.090442    2.448802    0.096885   -0.123437   -0.161594
   10.200000    2.501200    2.006624    2.279941    0.016430   -0.062528   -0.213344
   10.300000    2.567545    1.795033    2.194388   -0.270457   -0.101740   -0.263968
   10.400000    2.327947    1.744903    2.151356   -0.091551   -0.050387   -0.167343
   10.500000    2.230846    1.774365    1.912771   -0.077410   -0.097786   -0.139527
   10.600000    2.522885    1.863703    1.936422   -0.055767   -0.071467   -0.004069
   10.700000    2.141542    1.750370    1.789057    0.154845    0.042735    0.009891
   10.800000    1.924578    1.889054    1.859646    0.196569    0.073485   -0.048941
   10.900000    2.039193    2.040443    1.925146    0.188024    0.095785    0.100532
   11.000000    1.997357    2.052189    1.899121    0.166122    0.171256    0.128759
   11.100000    2.416291    2.392006    2.114263    0.406394    0.315262    0.258441
   11.200000    1.999050    2.402263    2.176913    0.398197    0.252206    0.123737
   11.300000    2.308165    2.413731    2.076846    0.047728   -0.037580   -0.157791
   11.400000    2.492926    2.621928    2.092066   -0.236816   -0.052102   -0.130338
   11.500000    3.259807    3.522345    2.265822   -0.956244    0.095449   -0.239431
   11.600000    2.850663    2.985186    2.506597   -0.003459    0.058401   -0.066447
   11.700000    2.314151    2.781874    2.741532    0.534689    0.127203    0.005387
   11.800000    2.215912    2.746805    2.946637    0.660536    0.250951    0.088404
   11.900000    2.562486    3.218232    3.201545    0.854799    0.380446    0.163155
   12.000000    2.220776    2.817399    3.079481    0.462474    0.190775    0.087103
   12.100000    2.025599    2.582411    2.850578    0.481219    0.100309   -0.035834
   12.500000    2.033966    2.621999    2.552039    0.233862   -0.188254   -0.191501
   13.000000    2.220826    1.917576    2.184585   -0.138738   -0.074369   -0.030491
   13.500000    1.801457    1.651955    2.030683    0.162255    0.116362   -0.097257
   14.000000    1.742306    2.053849    2.277308   -0.297653    0.538256   -0.420090
   14.500000    1.677397    1.588444    1.510152    0.093130   -0.028241   -0.125997
   15.000000    1.790411    1.720779    1.452652    0.107856    0.005116   -0.111626
   15.500000    1.718797    1.893645    1.746329   -0.047282   -0.120709   -0.015852
   16.000000    1.776717    1.533745    1.891752    0.003192   -0.155544    0.067381
   16.500000    2.036125    1.814812    1.759461    0.049107   -0.212683    0.123118
   17.000000    1.970972    1.977895    2.098581    0.093066   -0.246079    0.080897
   17.500000    2.026589    1.907784    1.874427    0.101987   -0.254108    0.074865
   18.000000    2.007148    1.820096    1.944009    0.058920   -0.224734    0.256601
   18.500000    1.949647    1.805506    1.716642    0.081605   -0.028491    0.177925
   19.000000    1.735149    1.663449    1.566770    0.018862   -0.023776    0.079177
   19.500000    1.682810    1.690754    1.609251    0.041922   -0.011915    0.039490
   20.000000    1.475538    1.453149    1.639430    0.006680    0.043321    0.062894
   20.500000    1.332711    1.238144    1.261321   -0.071160   -0.059669    0.047420
   21.000000    1.349085    1.204844    1.199461    0.020985   -0.034021    0.025954
   21.500000    1.088666    1.054225    1.144933   -0.015746   -0.039815    0.039300
   22.000000    0.989433    1.111935    1.111580   -0.012559    0.026219    0.037958
   22.500000    0.929878    0.938629    1.041713   -0.026453    0.003632    0.012288
   23.000000    0.949753    0.949161    0.957137    0.073319    0.009354    0.027549
   23.500000    0.952218    0.853852    0.939539   -0.031595   -0.017319    0.009063
```

Every transition under 30 eV was moved up by the 1.177 eV that brings the gap to HSE06's, with its dipole kept, and ε₁ was found again. That takes the mean static permittivity from 4.23 to 3.77, with principal values from 3.59 to 4.02.

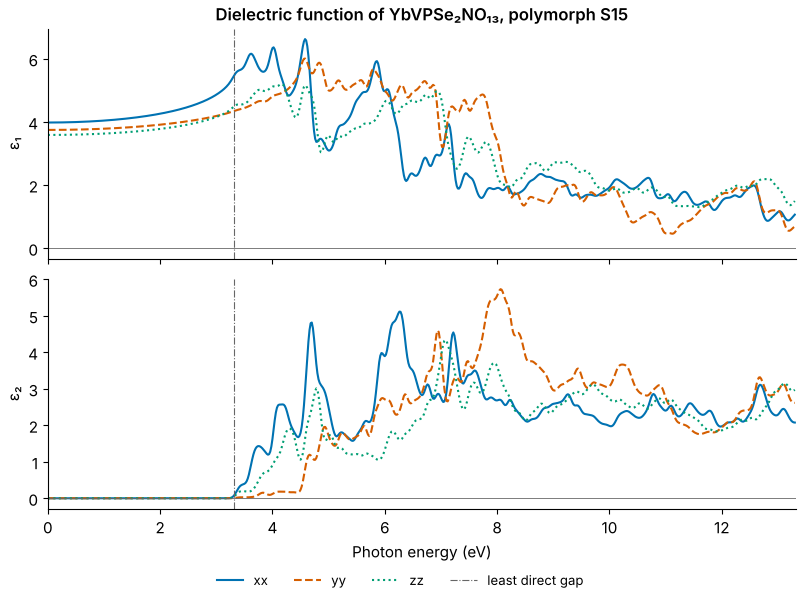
The real (top) and imaginary (bottom) diagonal parts of the dielectric tensor from independent transitions in r²SCAN+rVV10+U, moved up by 1.18 eV to HSE06's gap, smoothed by 0.05 eV.

The table gives the tensor that results, in the axes above, each value as a mean over 0.02 eV. The complex index is n + ik = √ε, the absorption coefficient is α = 4πk/λ, and the reflectance face on is |(√ε − 1)/(√ε + 1)|². In the table n, k and α are those of the mean of the tensor's diagonal, and R is the mean over its three principal polarisations.

| Energy (eV) | ε₁ xx | ε₁ yy | ε₁ zz | ε₁ xy | ε₁ xz | ε₁ yz | ε₂ xx | ε₂ yy | ε₂ zz | ε₂ xy | ε₂ xz | ε₂ yz | n | k | α (1/µm) | R (%) |
| --- | --- | --- | --- | --- | --- | --- | --- | --- | --- | --- | --- | --- | --- | --- | --- | --- |
| 0.0 | 3.98 | 3.75 | 3.59 | 0.11 | 0.01 | 0.00 | 0.00 | 0.00 | 0.00 | 0.00 | 0.00 | 0.00 | 1.942 | 0.000 | 0.00 | 10.2 |
| 0.5 | 4.00 | 3.76 | 3.60 | 0.11 | 0.01 | 0.00 | 0.00 | 0.00 | 0.00 | 0.00 | 0.00 | 0.00 | 1.945 | 0.000 | 0.00 | 10.3 |
| 1.0 | 4.04 | 3.78 | 3.63 | 0.11 | 0.00 | 0.00 | 0.00 | 0.00 | 0.00 | 0.00 | 0.00 | 0.00 | 1.954 | 0.000 | 0.00 | 10.4 |
| 1.5 | 4.13 | 3.84 | 3.69 | 0.12 | 0.00 | 0.00 | 0.00 | 0.00 | 0.00 | 0.00 | 0.00 | 0.00 | 1.971 | 0.000 | 0.00 | 10.7 |
| 2.0 | 4.26 | 3.91 | 3.78 | 0.13 | 0.00 | 0.01 | 0.00 | 0.00 | 0.00 | 0.00 | 0.00 | 0.00 | 1.996 | 0.000 | 0.00 | 11.0 |
| 2.4 | 4.42 | 4.00 | 3.88 | 0.13 | -0.01 | 0.01 | 0.00 | 0.00 | 0.00 | 0.00 | 0.00 | 0.00 | 2.025 | 0.000 | 0.00 | 11.5 |
| 2.5 | 4.47 | 4.02 | 3.92 | 0.14 | -0.01 | 0.01 | 0.00 | 0.00 | 0.00 | 0.00 | 0.00 | 0.00 | 2.034 | 0.000 | 0.00 | 11.6 |
| 2.6 | 4.53 | 4.05 | 3.95 | 0.14 | -0.02 | 0.01 | 0.00 | 0.00 | 0.00 | 0.00 | 0.00 | 0.00 | 2.044 | 0.000 | 0.00 | 11.8 |
| 2.7 | 4.60 | 4.08 | 4.00 | 0.14 | -0.02 | 0.02 | 0.00 | 0.00 | 0.00 | 0.00 | 0.00 | 0.00 | 2.056 | 0.000 | 0.00 | 11.9 |
| 2.8 | 4.67 | 4.11 | 4.04 | 0.15 | -0.03 | 0.02 | 0.00 | 0.00 | 0.00 | 0.00 | 0.00 | 0.00 | 2.068 | 0.000 | 0.00 | 12.1 |
| 2.9 | 4.76 | 4.15 | 4.09 | 0.15 | -0.03 | 0.02 | 0.00 | 0.00 | 0.00 | 0.00 | 0.00 | 0.00 | 2.082 | 0.000 | 0.00 | 12.3 |
| 3.0 | 4.86 | 4.19 | 4.15 | 0.16 | -0.04 | 0.02 | 0.00 | 0.00 | 0.00 | 0.00 | 0.00 | 0.00 | 2.098 | 0.000 | 0.00 | 12.5 |
| 3.1 | 4.98 | 4.23 | 4.23 | 0.16 | -0.05 | 0.03 | 0.00 | 0.00 | 0.00 | 0.00 | 0.00 | 0.00 | 2.117 | 0.000 | 0.00 | 12.8 |
| 3.2 | 5.14 | 4.28 | 4.32 | 0.17 | -0.06 | 0.03 | 0.00 | 0.00 | 0.00 | 0.00 | 0.00 | 0.00 | 2.140 | 0.000 | 0.00 | 13.1 |
| 3.3 | 5.40 | 4.33 | 4.46 | 0.17 | -0.08 | 0.02 | 0.00 | 0.00 | 0.00 | 0.00 | 0.00 | 0.00 | 2.175 | 0.000 | 0.00 | 13.6 |
| 3.4 | 5.63 | 4.39 | 4.55 | 0.17 | -0.10 | 0.03 | 0.36 | 0.03 | 0.21 | 0.00 | -0.03 | -0.06 | 2.204 | 0.045 | 1.55 | 14.1 |
| 3.5 | 5.70 | 4.44 | 4.56 | 0.17 | -0.10 | 0.08 | 0.40 | 0.03 | 0.21 | -0.02 | -0.06 | -0.05 | 2.213 | 0.048 | 1.69 | 14.2 |
| 3.6 | 6.35 | 4.51 | 4.72 | 0.19 | -0.07 | 0.09 | 0.70 | 0.03 | 0.16 | -0.06 | -0.03 | -0.02 | 2.281 | 0.065 | 2.37 | 15.2 |
| 3.7 | 5.93 | 4.61 | 4.97 | 0.26 | -0.21 | 0.13 | 1.45 | 0.05 | 0.31 | -0.05 | -0.03 | -0.01 | 2.277 | 0.132 | 4.96 | 15.3 |
| 3.8 | 5.55 | 4.69 | 5.04 | 0.27 | -0.23 | 0.15 | 1.44 | 0.18 | 0.68 | -0.04 | -0.14 | 0.04 | 2.263 | 0.170 | 6.55 | 15.2 |
| 3.9 | 5.56 | 4.62 | 4.94 | 0.40 | -0.13 | 0.10 | 1.20 | 0.10 | 0.69 | -0.07 | -0.28 | 0.04 | 2.250 | 0.147 | 5.82 | 15.0 |
| 4.0 | 6.70 | 4.84 | 5.17 | 0.57 | -0.03 | 0.12 | 1.04 | 0.10 | 0.87 | 0.04 | -0.20 | 0.04 | 2.364 | 0.141 | 5.73 | 16.5 |
| 4.1 | 5.52 | 4.86 | 5.06 | 0.32 | -0.22 | 0.15 | 2.63 | 0.19 | 1.12 | 0.34 | -0.07 | 0.03 | 2.286 | 0.287 | 11.93 | 16.2 |
| 4.2 | 5.34 | 4.97 | 5.36 | 0.18 | -0.44 | 0.16 | 2.68 | 0.18 | 1.66 | 0.27 | -0.53 | 0.05 | 2.309 | 0.327 | 13.91 | 16.8 |
| 4.3 | 4.74 | 5.06 | 4.65 | 0.24 | 0.16 | 0.23 | 2.01 | 0.15 | 1.97 | 0.03 | -0.85 | 0.06 | 2.217 | 0.311 | 13.54 | 15.7 |
| 4.4 | 4.96 | 5.25 | 4.01 | 0.40 | 0.50 | 0.15 | 1.82 | 0.18 | 1.80 | 0.13 | -0.38 | 0.17 | 2.196 | 0.288 | 12.85 | 15.2 |
| 4.5 | 5.85 | 5.64 | 4.49 | 0.49 | 0.31 | 0.26 | 1.66 | 0.13 | 0.80 | 0.13 | -0.32 | -0.03 | 2.316 | 0.186 | 8.49 | 16.0 |
| 4.6 | 7.06 | 6.07 | 5.35 | 0.83 | 0.31 | 0.31 | 3.40 | 1.15 | 2.40 | 0.73 | 0.08 | 0.71 | 2.524 | 0.458 | 21.36 | 20.1 |
| 4.7 | 4.94 | 5.45 | 5.00 | -0.57 | 0.55 | 0.01 | 5.68 | 1.11 | 2.27 | 0.78 | -0.46 | 0.10 | 2.354 | 0.642 | 30.56 | 20.3 |
| 4.8 | 3.46 | 6.01 | 3.60 | 0.02 | 0.11 | 0.19 | 2.82 | 1.06 | 4.13 | 0.48 | 0.31 | 0.34 | 2.176 | 0.613 | 29.82 | 18.1 |
| 4.9 | 3.39 | 5.86 | 3.04 | -0.21 | 0.18 | 0.34 | 2.63 | 1.75 | 1.31 | -0.30 | -0.16 | 0.47 | 2.076 | 0.457 | 22.69 | 14.2 |
| 5.0 | 2.84 | 4.81 | 3.80 | 0.22 | 0.41 | 0.23 | 2.20 | 1.41 | 1.64 | 0.31 | -0.05 | 0.69 | 2.002 | 0.438 | 22.20 | 13.4 |
| 5.1 | 3.17 | 4.95 | 3.10 | 0.01 | 0.11 | -0.16 | 1.57 | 1.33 | 1.36 | 0.20 | 0.01 | 0.55 | 1.967 | 0.362 | 18.69 | 12.0 |
| 5.2 | 3.96 | 5.47 | 3.62 | 0.15 | 0.17 | -0.18 | 1.96 | 1.93 | 1.55 | 0.26 | -0.11 | 0.67 | 2.129 | 0.426 | 22.43 | 14.6 |
| 5.3 | 3.99 | 5.00 | 3.57 | 0.03 | 0.17 | -0.13 | 1.68 | 1.74 | 1.16 | 0.33 | -0.20 | 0.47 | 2.080 | 0.367 | 19.73 | 13.5 |
| 5.4 | 4.14 | 5.17 | 3.66 | 0.19 | 0.43 | -0.39 | 1.60 | 1.63 | 1.24 | 0.23 | -0.26 | 0.57 | 2.109 | 0.353 | 19.33 | 14.0 |
| 5.5 | 4.96 | 5.25 | 3.95 | 0.12 | 0.51 | -0.38 | 1.80 | 1.79 | 1.29 | 0.26 | -0.01 | 0.47 | 2.203 | 0.369 | 20.55 | 15.2 |
| 5.6 | 5.10 | 5.63 | 3.99 | 0.12 | 0.32 | -0.37 | 1.86 | 1.97 | 1.06 | 0.38 | -0.16 | 0.47 | 2.245 | 0.364 | 20.63 | 15.7 |
| 5.7 | 4.89 | 4.93 | 3.88 | -0.05 | 0.46 | -0.66 | 1.91 | 1.43 | 1.20 | 0.10 | -0.15 | 0.26 | 2.165 | 0.349 | 20.19 | 14.6 |
| 5.8 | 5.88 | 6.29 | 4.07 | 0.25 | 0.60 | -0.31 | 2.28 | 2.55 | 1.23 | 0.53 | -0.14 | 0.04 | 2.365 | 0.427 | 25.07 | 17.5 |
| 5.9 | 6.24 | 5.63 | 4.33 | -0.13 | 0.52 | -0.53 | 4.58 | 2.81 | 1.05 | 0.90 | 0.19 | 0.30 | 2.397 | 0.587 | 35.10 | 19.2 |
| 6.0 | 4.80 | 4.88 | 4.80 | -0.51 | 0.53 | -0.49 | 3.34 | 2.57 | 1.31 | 0.13 | 0.52 | -0.01 | 2.261 | 0.533 | 32.39 | 17.3 |
| 6.1 | 5.03 | 4.57 | 4.63 | -0.17 | 0.35 | -0.38 | 4.54 | 2.85 | 1.84 | 0.07 | 0.43 | 0.27 | 2.280 | 0.675 | 41.72 | 18.7 |
| 6.2 | 4.45 | 5.03 | 4.25 | -0.36 | -0.05 | -0.48 | 4.39 | 2.10 | 1.73 | -0.09 | 0.30 | 0.42 | 2.226 | 0.615 | 38.67 | 17.8 |
| 6.3 | 2.82 | 5.43 | 4.56 | 0.12 | -0.06 | -0.66 | 5.30 | 2.28 | 1.50 | -0.04 | 0.27 | 0.12 | 2.180 | 0.695 | 44.35 | 19.3 |
| 6.4 | 2.06 | 4.23 | 4.48 | -0.01 | -0.21 | -0.79 | 3.37 | 2.73 | 1.75 | 0.31 | 0.01 | -0.08 | 2.005 | 0.653 | 42.33 | 16.3 |
| 6.5 | 2.40 | 5.00 | 4.78 | -0.05 | -0.01 | -0.67 | 3.76 | 2.81 | 2.12 | 0.28 | -0.26 | -0.30 | 2.127 | 0.681 | 44.89 | 17.9 |
| 6.6 | 2.33 | 5.06 | 4.60 | -0.28 | 0.67 | -0.52 | 2.81 | 2.63 | 2.04 | 0.27 | -0.45 | -0.18 | 2.087 | 0.598 | 39.98 | 16.5 |
| 6.7 | 3.13 | 5.48 | 4.92 | -0.26 | 0.92 | -0.78 | 2.48 | 2.80 | 2.04 | -0.26 | 0.16 | -0.07 | 2.195 | 0.555 | 37.72 | 16.6 |
| 6.8 | 2.17 | 4.63 | 4.54 | 0.17 | 0.22 | -0.24 | 3.10 | 3.70 | 2.88 | -0.09 | 0.65 | -0.62 | 2.092 | 0.771 | 53.11 | 17.8 |
| 6.9 | 3.30 | 5.99 | 5.18 | 1.01 | -0.12 | -1.03 | 2.61 | 4.21 | 2.89 | 0.79 | -0.08 | -0.82 | 2.306 | 0.702 | 49.12 | 18.6 |
| 7.0 | 2.82 | 3.08 | 5.30 | -0.91 | 1.10 | 0.43 | 2.73 | 4.24 | 3.82 | 0.43 | 0.15 | -0.97 | 2.112 | 0.852 | 60.43 | 19.6 |
| 7.1 | 4.02 | 4.00 | 3.51 | -0.04 | 0.63 | 0.54 | 2.52 | 2.12 | 4.54 | 0.29 | 0.52 | 0.04 | 2.093 | 0.731 | 52.63 | 17.3 |
| 7.2 | 3.63 | 4.60 | 3.03 | -0.36 | 0.62 | 0.37 | 5.52 | 3.45 | 3.98 | 1.12 | 1.38 | 0.58 | 2.176 | 0.992 | 72.41 | 21.3 |
| 7.3 | 1.94 | 4.40 | 2.50 | -1.01 | -0.50 | -0.57 | 3.37 | 3.44 | 2.77 | 0.46 | 0.75 | 0.55 | 1.909 | 0.837 | 61.91 | 18.2 |
| 7.4 | 2.48 | 5.20 | 3.08 | -1.31 | -0.25 | -0.49 | 2.53 | 2.85 | 2.11 | -0.25 | 0.21 | 0.00 | 1.994 | 0.625 | 46.89 | 15.3 |
| 7.5 | 2.08 | 4.00 | 3.79 | -0.27 | 0.03 | -0.30 | 3.37 | 3.74 | 3.20 | -0.59 | 0.20 | -0.26 | 2.006 | 0.857 | 65.12 | 18.1 |
| 7.6 | 2.20 | 4.88 | 3.29 | -0.16 | -0.21 | -0.18 | 3.91 | 3.67 | 3.51 | -0.36 | 0.31 | 0.42 | 2.063 | 0.896 | 69.01 | 19.5 |
| 7.7 | 1.71 | 4.90 | 3.21 | -0.29 | -0.07 | -0.89 | 3.22 | 4.14 | 2.82 | -0.46 | 0.40 | 0.17 | 1.998 | 0.849 | 66.23 | 18.2 |
| 7.8 | 1.93 | 4.94 | 3.51 | -0.14 | -0.17 | -1.02 | 2.50 | 5.10 | 3.06 | -0.24 | 0.42 | -0.53 | 2.052 | 0.865 | 68.41 | 18.0 |
| 7.9 | 1.92 | 3.82 | 2.99 | -0.14 | -0.22 | -0.66 | 2.89 | 5.58 | 3.76 | -0.42 | 0.22 | -0.92 | 1.990 | 1.024 | 82.02 | 19.8 |
| 8.0 | 1.98 | 3.51 | 2.18 | 0.17 | -0.35 | -0.09 | 2.64 | 5.49 | 4.01 | -0.56 | 0.54 | -1.25 | 1.916 | 1.055 | 85.54 | 19.6 |
| 8.1 | 1.67 | 2.15 | 1.99 | 0.06 | -0.10 | 0.03 | 2.87 | 5.90 | 3.29 | -0.25 | 0.11 | -0.60 | 1.789 | 1.123 | 92.21 | 20.1 |
| 8.2 | 2.38 | 2.26 | 2.19 | 0.26 | -0.30 | 0.05 | 2.79 | 5.58 | 2.94 | -0.18 | 0.20 | -0.68 | 1.828 | 1.031 | 85.72 | 18.9 |
| 8.3 | 1.70 | 2.03 | 2.16 | 0.20 | -0.18 | -0.14 | 2.22 | 3.74 | 2.15 | 0.00 | 0.14 | -0.42 | 1.628 | 0.831 | 69.89 | 14.1 |
| 8.4 | 1.72 | 1.61 | 2.18 | -0.08 | -0.06 | 0.22 | 2.10 | 4.35 | 2.28 | -0.01 | 0.17 | -0.82 | 1.624 | 0.896 | 76.28 | 15.3 |
| 8.5 | 1.79 | 1.20 | 2.38 | -0.10 | -0.13 | 0.47 | 2.10 | 3.78 | 1.98 | 0.14 | 0.19 | -0.49 | 1.575 | 0.832 | 71.67 | 14.6 |
| 8.6 | 2.15 | 1.63 | 2.68 | -0.09 | -0.13 | 0.59 | 2.24 | 3.95 | 2.39 | -0.18 | 0.25 | -0.25 | 1.693 | 0.845 | 73.64 | 15.5 |
| 8.7 | 2.30 | 1.62 | 2.77 | -0.10 | -0.18 | 0.24 | 2.16 | 3.67 | 2.37 | -0.14 | 0.15 | 0.08 | 1.697 | 0.805 | 70.99 | 14.7 |
| 8.8 | 2.44 | 1.52 | 2.50 | 0.05 | -0.11 | 0.12 | 2.46 | 3.52 | 2.68 | -0.21 | 0.10 | -0.03 | 1.696 | 0.850 | 75.82 | 15.5 |
| 8.9 | 2.21 | 1.38 | 2.39 | 0.16 | -0.16 | 0.03 | 2.41 | 3.39 | 2.38 | -0.18 | 0.07 | -0.13 | 1.640 | 0.832 | 75.06 | 14.8 |
| 9.0 | 2.09 | 1.69 | 2.79 | 0.18 | -0.18 | 0.05 | 2.65 | 2.90 | 2.43 | -0.05 | 0.08 | -0.28 | 1.679 | 0.792 | 72.27 | 14.3 |
| 9.1 | 2.15 | 2.02 | 2.68 | 0.21 | -0.13 | 0.33 | 2.67 | 3.08 | 2.56 | 0.07 | 0.15 | -0.17 | 1.714 | 0.808 | 74.50 | 14.7 |
| 9.2 | 2.20 | 1.94 | 2.71 | -0.02 | -0.12 | 0.32 | 2.63 | 2.99 | 2.63 | 0.09 | 0.03 | 0.00 | 1.711 | 0.804 | 74.96 | 14.6 |
| 9.3 | 1.56 | 1.85 | 2.68 | 0.16 | -0.13 | 0.10 | 2.93 | 3.34 | 2.88 | -0.01 | 0.26 | 0.24 | 1.687 | 0.904 | 85.20 | 16.3 |
| 9.4 | 1.94 | 2.21 | 2.62 | 0.02 | -0.25 | -0.10 | 2.46 | 3.49 | 2.98 | 0.08 | 0.04 | 0.13 | 1.732 | 0.859 | 81.85 | 15.6 |
| 9.5 | 1.51 | 1.38 | 2.42 | -0.07 | -0.15 | -0.13 | 2.32 | 3.34 | 2.76 | 0.05 | 0.13 | -0.18 | 1.595 | 0.880 | 84.74 | 15.2 |
| 9.6 | 1.70 | 1.62 | 2.50 | 0.17 | -0.24 | -0.02 | 2.35 | 2.98 | 2.95 | -0.11 | 0.11 | -0.13 | 1.631 | 0.847 | 82.44 | 14.8 |
| 9.7 | 1.77 | 1.88 | 2.23 | 0.17 | -0.20 | 0.03 | 2.34 | 3.39 | 3.22 | 0.03 | 0.05 | -0.17 | 1.663 | 0.897 | 88.20 | 15.7 |
| 9.8 | 1.72 | 1.79 | 1.90 | 0.06 | -0.23 | 0.08 | 2.07 | 3.10 | 3.00 | 0.13 | 0.01 | -0.27 | 1.592 | 0.855 | 84.95 | 14.4 |
| 9.9 | 1.86 | 1.68 | 2.00 | 0.01 | -0.17 | 0.17 | 2.00 | 3.04 | 2.88 | -0.06 | -0.05 | -0.06 | 1.592 | 0.828 | 83.13 | 14.0 |
| 10.0 | 1.87 | 1.83 | 1.87 | 0.07 | -0.28 | 0.09 | 1.97 | 2.99 | 2.65 | -0.01 | 0.09 | -0.05 | 1.581 | 0.802 | 81.28 | 13.4 |
| 10.1 | 2.26 | 2.03 | 1.96 | 0.16 | -0.29 | -0.04 | 2.02 | 3.41 | 2.51 | 0.03 | -0.15 | -0.19 | 1.652 | 0.802 | 82.05 | 13.9 |
| 10.2 | 2.08 | 1.52 | 1.76 | 0.00 | -0.09 | 0.13 | 2.35 | 3.66 | 2.77 | 0.08 | -0.15 | -0.26 | 1.615 | 0.907 | 93.76 | 15.7 |
| 10.3 | 2.02 | 1.18 | 1.80 | 0.06 | 0.04 | 0.17 | 2.46 | 3.62 | 2.56 | -0.03 | -0.10 | -0.10 | 1.580 | 0.911 | 95.11 | 15.8 |
| 10.4 | 1.86 | 0.69 | 1.85 | 0.05 | 0.05 | 0.23 | 2.33 | 3.30 | 2.43 | 0.04 | 0.08 | -0.11 | 1.505 | 0.893 | 94.10 | 15.4 |
| 10.5 | 1.93 | 0.88 | 2.03 | 0.14 | -0.14 | 0.23 | 2.20 | 3.00 | 2.57 | 0.06 | 0.12 | 0.01 | 1.527 | 0.848 | 90.22 | 14.6 |
| 10.6 | 2.19 | 1.10 | 1.74 | -0.02 | -0.16 | 0.16 | 2.23 | 2.89 | 2.54 | 0.09 | 0.19 | 0.05 | 1.537 | 0.831 | 89.27 | 14.2 |
| 10.7 | 2.32 | 1.25 | 1.94 | 0.03 | -0.39 | 0.19 | 2.36 | 2.77 | 2.33 | 0.04 | 0.06 | 0.05 | 1.569 | 0.793 | 85.99 | 13.7 |
| 10.8 | 1.64 | 1.08 | 1.85 | -0.02 | -0.25 | 0.12 | 3.00 | 2.91 | 2.64 | 0.00 | -0.14 | 0.22 | 1.542 | 0.925 | 101.20 | 15.8 |
| 10.9 | 1.65 | 0.91 | 1.66 | 0.10 | -0.16 | -0.12 | 2.54 | 3.14 | 2.93 | -0.15 | -0.14 | 0.25 | 1.518 | 0.946 | 104.52 | 16.2 |
| 11.0 | 1.61 | 0.36 | 1.66 | 0.18 | -0.12 | -0.22 | 2.29 | 2.63 | 2.49 | -0.06 | -0.03 | 0.01 | 1.407 | 0.878 | 97.86 | 15.2 |
| 11.1 | 1.60 | 0.46 | 1.46 | 0.17 | -0.19 | -0.18 | 2.84 | 2.63 | 2.87 | 0.22 | -0.14 | -0.37 | 1.448 | 0.961 | 108.07 | 16.8 |
| 11.2 | 1.53 | 0.62 | 1.32 | 0.03 | -0.18 | 0.15 | 2.20 | 2.04 | 2.50 | 0.12 | -0.12 | -0.15 | 1.358 | 0.827 | 93.88 | 13.4 |
| 11.3 | 1.79 | 0.77 | 1.30 | 0.01 | -0.17 | 0.11 | 2.31 | 2.03 | 2.38 | 0.16 | -0.17 | -0.12 | 1.391 | 0.805 | 92.19 | 12.9 |
| 11.4 | 1.78 | 0.86 | 1.37 | -0.16 | -0.15 | 0.10 | 2.70 | 2.00 | 2.33 | -0.05 | -0.26 | -0.06 | 1.420 | 0.825 | 95.31 | 13.3 |
| 11.5 | 1.38 | 0.99 | 1.34 | 0.15 | 0.05 | 0.14 | 2.50 | 1.79 | 2.18 | -0.21 | -0.23 | -0.09 | 1.365 | 0.791 | 92.16 | 12.2 |
| 11.6 | 1.37 | 1.17 | 1.28 | 0.17 | 0.03 | 0.09 | 2.31 | 1.73 | 2.12 | -0.07 | -0.18 | -0.06 | 1.358 | 0.756 | 88.90 | 11.4 |
| 11.7 | 1.51 | 1.35 | 1.37 | 0.19 | 0.12 | 0.12 | 2.27 | 1.80 | 1.87 | -0.09 | -0.12 | -0.10 | 1.385 | 0.714 | 84.63 | 10.7 |
| 11.8 | 1.34 | 1.40 | 1.51 | 0.31 | 0.10 | 0.23 | 2.59 | 1.86 | 1.97 | -0.05 | 0.05 | -0.06 | 1.410 | 0.758 | 90.64 | 11.8 |
| 11.9 | 1.16 | 1.60 | 1.66 | 0.32 | 0.04 | 0.22 | 2.07 | 1.81 | 1.85 | 0.22 | 0.04 | 0.06 | 1.394 | 0.686 | 82.70 | 10.3 |
| 12.0 | 1.52 | 1.71 | 1.73 | 0.15 | 0.10 | 0.13 | 1.96 | 1.95 | 1.87 | 0.19 | -0.01 | 0.06 | 1.448 | 0.665 | 80.86 | 10.0 |
| 12.1 | 1.64 | 1.80 | 1.87 | 0.12 | 0.07 | 0.21 | 2.12 | 2.18 | 1.98 | 0.20 | 0.15 | 0.16 | 1.502 | 0.697 | 85.45 | 10.9 |
| 12.2 | 1.67 | 1.76 | 1.93 | 0.15 | -0.06 | 0.11 | 2.01 | 2.00 | 1.92 | 0.18 | 0.10 | 0.17 | 1.492 | 0.662 | 81.89 | 10.3 |
| 12.3 | 1.50 | 1.89 | 2.00 | 0.03 | -0.16 | -0.02 | 2.25 | 2.39 | 2.12 | 0.36 | 0.21 | 0.25 | 1.529 | 0.737 | 91.88 | 11.9 |
| 12.4 | 1.80 | 1.81 | 1.86 | -0.36 | -0.34 | -0.22 | 2.05 | 2.42 | 2.16 | 0.24 | 0.06 | 0.16 | 1.531 | 0.722 | 90.73 | 12.0 |
| 12.5 | 1.91 | 1.88 | 2.10 | -0.19 | -0.23 | -0.02 | 2.33 | 2.41 | 2.19 | 0.09 | -0.18 | -0.02 | 1.581 | 0.731 | 92.65 | 12.2 |
| 12.6 | 2.14 | 2.37 | 1.96 | -0.50 | -0.06 | 0.04 | 2.71 | 3.00 | 2.03 | -0.51 | -0.11 | -0.08 | 1.660 | 0.776 | 99.04 | 13.4 |
| 12.7 | 1.23 | 1.18 | 2.22 | 0.84 | 0.04 | 0.06 | 3.20 | 3.33 | 2.37 | -0.66 | -0.21 | 0.09 | 1.564 | 0.948 | 122.07 | 17.2 |
| 12.8 | 0.74 | 1.03 | 2.16 | 0.92 | 0.06 | 0.02 | 2.67 | 2.85 | 2.51 | 0.12 | -0.07 | 0.00 | 1.465 | 0.914 | 118.52 | 17.2 |
| 12.9 | 1.01 | 1.26 | 2.20 | 0.59 | 0.09 | 0.20 | 2.32 | 2.89 | 2.85 | 0.57 | 0.05 | 0.22 | 1.510 | 0.890 | 116.39 | 15.6 |
| 13.0 | 1.17 | 1.29 | 1.87 | 0.37 | -0.01 | 0.04 | 2.19 | 2.87 | 2.91 | 0.72 | 0.06 | 0.27 | 1.495 | 0.888 | 117.05 | 14.7 |
| 13.1 | 1.03 | 0.88 | 1.66 | -0.07 | -0.09 | -0.19 | 2.64 | 3.36 | 3.24 | 0.87 | 0.21 | 0.41 | 1.499 | 1.027 | 136.34 | 17.6 |
| 13.2 | 0.85 | 0.48 | 1.28 | -0.18 | -0.22 | -0.34 | 2.22 | 2.72 | 3.06 | 0.43 | 0.07 | 0.11 | 1.355 | 0.984 | 131.60 | 17.0 |
| 13.3 | 1.13 | 0.72 | 1.56 | -0.16 | -0.14 | -0.27 | 2.09 | 2.64 | 3.06 | 0.49 | 0.01 | 0.16 | 1.409 | 0.921 | 124.09 | 15.4 |
| 13.5 | 1.04 | 0.70 | 0.80 | -0.22 | -0.15 | -0.26 | 2.13 | 2.25 | 2.90 | 0.19 | -0.11 | -0.33 | 1.307 | 0.928 | 127.03 | 15.7 |
| 14.0 | 1.09 | 0.60 | 0.95 | -0.21 | 0.06 | 0.07 | 2.02 | 2.07 | 2.27 | 0.27 | -0.05 | -0.06 | 1.259 | 0.841 | 119.35 | 13.5 |
| 14.5 | 0.74 | 0.51 | 0.71 | 0.00 | -0.17 | 0.22 | 1.81 | 1.58 | 1.95 | 0.10 | -0.03 | 0.10 | 1.129 | 0.789 | 115.93 | 12.7 |
| 15.0 | 1.06 | 1.11 | 1.18 | -0.24 | -0.17 | 0.36 | 1.58 | 1.63 | 1.68 | -0.02 | -0.22 | 0.04 | 1.243 | 0.656 | 99.68 | 9.4 |
| 15.5 | 1.21 | 0.64 | 0.53 | 0.13 | 0.21 | -0.48 | 1.67 | 1.64 | 1.65 | 0.01 | -0.11 | 0.04 | 1.145 | 0.721 | 113.30 | 11.9 |
| 16.0 | 1.13 | 0.90 | 0.93 | 0.01 | 0.18 | -0.23 | 1.70 | 1.54 | 1.51 | 0.04 | -0.07 | 0.01 | 1.194 | 0.662 | 107.40 | 9.3 |
| 16.5 | 1.21 | 0.98 | 1.17 | -0.03 | 0.14 | -0.25 | 1.81 | 1.81 | 1.73 | 0.02 | -0.05 | -0.14 | 1.270 | 0.702 | 117.33 | 10.2 |
| 17.0 | 0.96 | 0.60 | 0.93 | 0.03 | 0.23 | -0.17 | 1.90 | 1.85 | 2.03 | -0.06 | 0.09 | -0.21 | 1.211 | 0.795 | 137.06 | 12.5 |
| 17.5 | 0.90 | 0.84 | 0.80 | 0.09 | 0.09 | -0.06 | 1.88 | 1.69 | 1.69 | 0.06 | 0.05 | -0.16 | 1.182 | 0.742 | 131.61 | 11.0 |
| 18.0 | 0.76 | 0.80 | 1.08 | 0.06 | 0.08 | -0.06 | 2.22 | 1.93 | 1.94 | 0.28 | 0.09 | -0.28 | 1.243 | 0.816 | 148.88 | 12.7 |
| 18.5 | 0.71 | 0.55 | 0.59 | -0.07 | 0.13 | 0.07 | 1.86 | 1.69 | 1.94 | 0.06 | 0.03 | -0.24 | 1.128 | 0.810 | 151.95 | 13.0 |
| 19.0 | 0.72 | 0.64 | 0.68 | -0.05 | 0.23 | 0.16 | 2.08 | 1.95 | 2.11 | 0.25 | 0.19 | -0.16 | 1.191 | 0.859 | 165.51 | 14.1 |
| 19.5 | 0.17 | 0.10 | 0.21 | -0.14 | -0.01 | 0.24 | 1.90 | 1.78 | 1.70 | 0.08 | 0.05 | -0.08 | 0.990 | 0.906 | 178.97 | 17.3 |
| 20.0 | 0.07 | 0.09 | 0.20 | -0.01 | -0.02 | 0.19 | 1.68 | 1.56 | 1.50 | -0.01 | 0.06 | 0.03 | 0.922 | 0.856 | 173.49 | 16.8 |
| 20.5 | 0.30 | 0.12 | 0.29 | -0.08 | -0.08 | 0.09 | 1.61 | 1.69 | 1.56 | 0.06 | 0.04 | -0.03 | 0.967 | 0.838 | 174.02 | 15.4 |
| 21.0 | 0.10 | 0.11 | 0.14 | -0.13 | -0.01 | 0.09 | 1.45 | 1.29 | 1.49 | 0.00 | -0.01 | -0.03 | 0.875 | 0.807 | 171.67 | 16.1 |
| 21.5 | 0.32 | 0.08 | 0.27 | -0.08 | -0.02 | 0.06 | 1.53 | 1.32 | 1.29 | -0.07 | 0.04 | 0.00 | 0.900 | 0.767 | 167.23 | 14.5 |
| 22.0 | 0.40 | 0.15 | -0.57 | -0.04 | 0.18 | 0.14 | 1.61 | 1.35 | 1.92 | 0.00 | 0.04 | -0.10 | 0.900 | 0.904 | 201.60 | 18.9 |
| 22.5 | -0.01 | 0.18 | 0.28 | 0.00 | 0.01 | 0.06 | 1.31 | 1.13 | 1.20 | -0.01 | 0.05 | 0.00 | 0.829 | 0.732 | 167.03 | 14.6 |
| 23.0 | -0.10 | 0.10 | 0.07 | -0.01 | -0.02 | 0.12 | 1.02 | 1.04 | 1.16 | -0.02 | 0.02 | -0.04 | 0.740 | 0.724 | 168.68 | 16.8 |
| 23.5 | 0.15 | 0.13 | 0.19 | -0.02 | -0.06 | 0.05 | 0.99 | 1.00 | 1.10 | -0.02 | 0.03 | 0.00 | 0.774 | 0.666 | 158.60 | 13.8 |
| 24.0 | 0.10 | 0.05 | 0.06 | -0.02 | -0.05 | 0.03 | 1.00 | 1.02 | 1.07 | -0.02 | 0.05 | 0.01 | 0.742 | 0.694 | 168.72 | 15.6 |
| 24.5 | 0.08 | 0.08 | 0.07 | -0.05 | -0.03 | 0.07 | 0.98 | 0.94 | 0.97 | 0.01 | 0.03 | -0.04 | 0.722 | 0.667 | 165.67 | 15.3 |
| 25.0 | -0.07 | -0.02 | 0.03 | -0.11 | -0.08 | 0.03 | 0.88 | 0.82 | 0.79 | 0.04 | 0.01 | 0.02 | 0.635 | 0.653 | 165.43 | 18.1 |

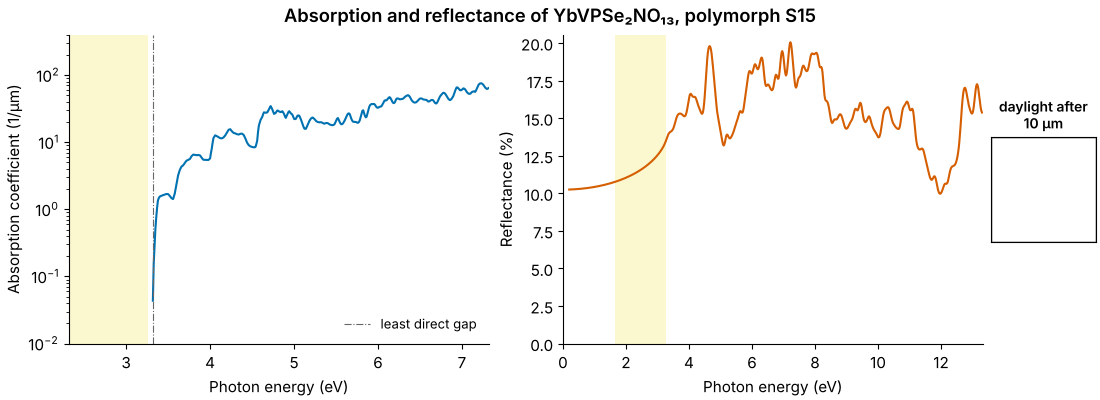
The absorption coefficient of the mean permittivity (left), and the reflectance face on as a mean over polarisations, smoothed by 0.05 eV (middle), moved up by 1.18 eV to HSE06's gap. Yellow marks the visible range. The square is the colour of daylight after 10 µm of the crystal, with no loss to reflection.

Daylight that has passed 10 µm of the crystal has the CIELAB coordinates L* 100, a* 0, b* 0, which is colourless. With no shift it has L* 63, a* 74, b* 108, which is orange. Daylight and the eye are the CIE's standards, D65 and the observer of 1931. Excitons, which are left out, absorb below the gap, and so could colour it.

These are the most prominent peaks of the mean ε₂ between bands below 13 eV, after smoothing by 0.1 eV. The shares are those of the transitions within 0.25 eV of each, by the shells on which they start and end.

| Energy (eV) | ε₂ | Largest shares |
| --- | --- | --- |
| 4.74 | 2.54 | O p → V d 60% and O p → O p 18% |
| 7.18 | 3.53 | O p → O p 28%, O p → V d 26% and O p → Se p 14% |
| 7.98 | 3.90 | O p → V d 25%, O p → O p 24% and O p → Se p 17% |

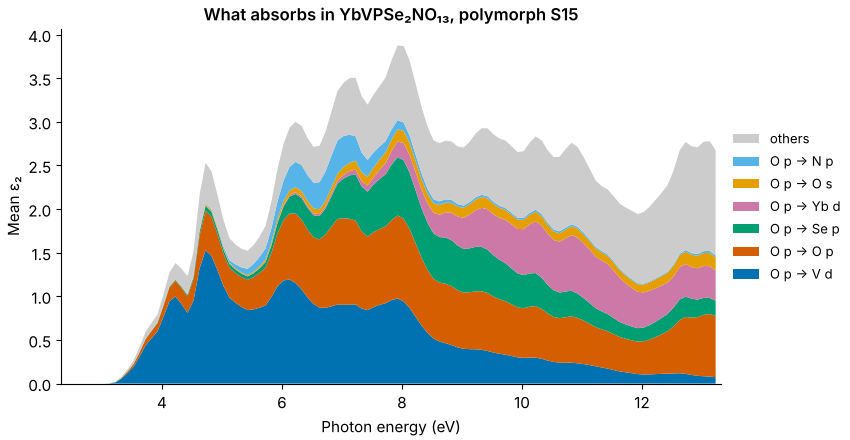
The mean ε₂, moved up by 1.18 eV to HSE06's gap, smoothed by 0.1 eV and split by the shells on which its transitions start and end. The shares are those at the coarser mesh's points, by the states' weights in the atoms' spheres.

#### Energy loss and films

A fast electron loses energy in proportion to −Im(1/ε), which peaks at a plasmon, where ε₁ passes through zero. A peak at which ε₁ stays far from zero comes from transitions between bands, and the main plasmon can lie above the range shown. Local fields, which are left out, move such peaks, and transitions above 30 eV count here only by their static part. The curve is highest near the end of its range, and isn't reliable there, since local fields can damp such a rise strongly and the calculated bands are running out.

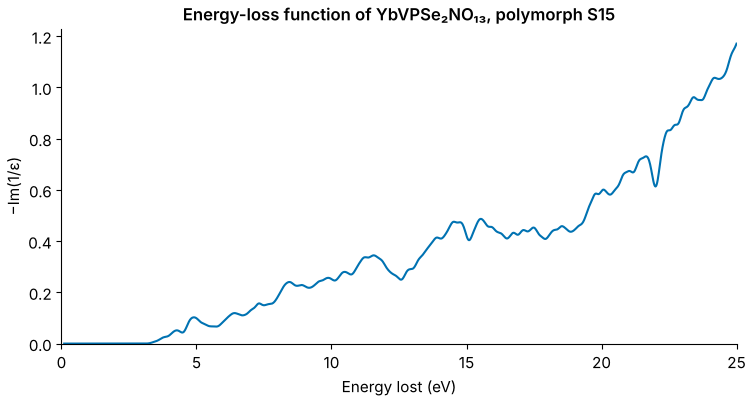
The loss function of the mean permittivity, as fast electrons would see it at small angles, moved up by 1.18 eV to HSE06's gap, smoothed by 0.1 eV.

| Peak (eV) | −Im(1/ε) | ε₁ there | ε₂ there |
| --- | --- | --- | --- |
| 21.64 | 0.73 | 0.18 | 1.32 |

A free-standing film of thickness d passes the share |(1 − r²) e^(iδ) / (1 − r² e^(2iδ))|² of the light, with r = (√ε − 1)/(√ε + 1) and δ = 2π √ε d/λ. The table gives it in %, for the mean permittivity.

| Wavelength (nm) | 50 nm | 200 nm | 1000 nm |
| --- | --- | --- | --- |
| 193 | 11.1 | 0.0 | 0.0 |
| 248 | 27.8 | 0.9 | 0.0 |
| 355 | 56.5 | 43.2 | 12.9 |
| 405 | 60.1 | 95.8 | 61.7 |
| 486 | 64.0 | 69.9 | 65.2 |
| 589 | 69.7 | 68.4 | 83.7 |
| 656 | 73.2 | 82.5 | 97.8 |
| 1064 | 86.5 | 77.8 | 72.9 |
| 1550 | 92.9 | 66.0 | 66.0 |
| 2500 | 97.1 | 74.0 | 66.8 |

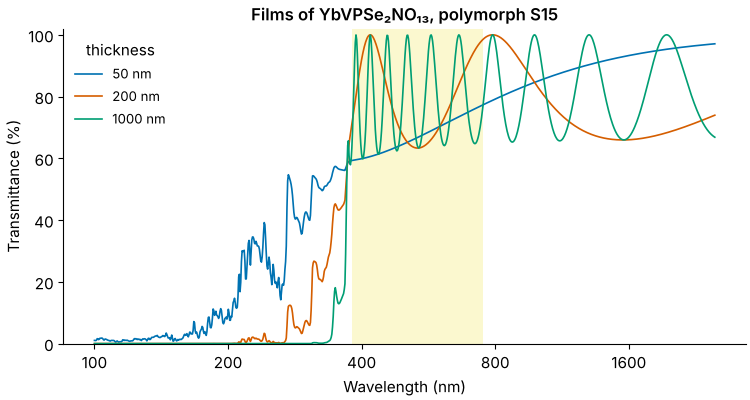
The transmittance of free-standing films of fine grains, with their interference fringes, moved up by 1.18 eV to HSE06's gap. Yellow marks the visible range.

#### Refractive index

Under the gap the principal indices are the roots of the tensor's eigenvalues, and the birefringence is the greatest less the least. The lattice's part, which lowers the index in the infrared, is left out.

| Wavelength (nm) | Least | Middle | Greatest | Mean | Birefringence |
| --- | --- | --- | --- | --- | --- |
| 405 | 2.038 | 2.055 | 2.229 | 2.107 | 0.191 |
| 486 | 1.983 | 2.001 | 2.131 | 2.038 | 0.149 |
| 589 | 1.950 | 1.973 | 2.083 | 2.002 | 0.133 |
| 656 | 1.938 | 1.963 | 2.065 | 1.989 | 0.128 |
| 1064 | 1.909 | 1.938 | 2.027 | 1.958 | 0.117 |
| 1550 | 1.901 | 1.931 | 2.015 | 1.949 | 0.114 |
| 2500 | 1.897 | 1.927 | 2.010 | 1.944 | 0.113 |
| 5000 | 1.895 | 1.925 | 2.007 | 1.942 | 0.112 |

The Abbe number is (n₅₈₉ − 1)/(n₄₈₆ − n₆₅₆) = 1.0018/0.04975 = 20. Infrared phonons and excitons, which are missing, would both lower it.

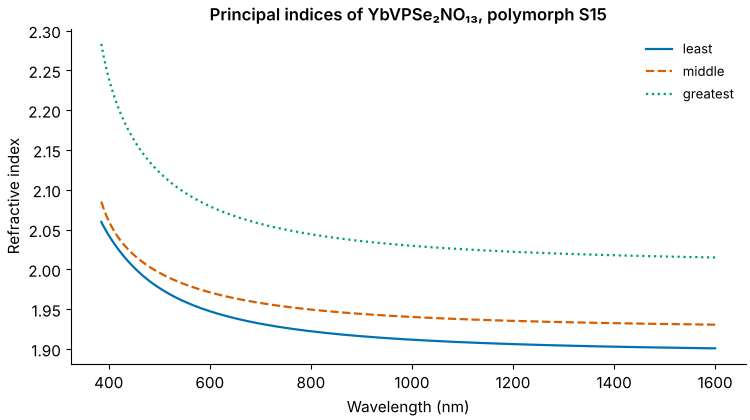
The three principal refractive indices where the crystal doesn't absorb by direct transitions, moved up by 1.18 eV to HSE06's gap. The lattice's part is left out.

Up to 2.49 eV the mean permittivity fits Sellmeier's form n² = 2.5317 + 1.2402 λ²/(λ² − 0.05605), with λ in µm, and misses by 2.1e-04 as a root mean square. From it come the group index, n − λ dn/dλ, and the dispersion of the group velocity, λ³/(2πc²) d²n/dλ². The lattice's part, which turns the dispersion negative in the infrared, is left out.

| Wavelength (nm) | Index | Group index | Dispersion (fs²/mm) |
| --- | --- | --- | --- |
| 589 | 2.003 | 2.145 | 549 |
| 656 | 1.989 | 2.097 | 442 |
| 1064 | 1.959 | 1.993 | 209 |
| 1550 | 1.950 | 1.965 | 132 |
| 2500 | 1.945 | 1.951 | 78 |

#### As a solar absorber

A film of thickness d with a mirror behind it absorbs the share 1 − exp(−2αd) of each energy in the standard spectrum AM1.5G (ASTM G173, 1000 W/m²), which gives its short-circuit current J. Its dark current is taken as the emission of a perfect absorber with its gap of 3.3098 eV, without spin–orbit coupling, at 300 K: J₀ = 2πq (kT)³ (x² + 2x + 2) exp(−x)/(h³c²) = 1.14e-49 mA/cm², with q the electron's charge and x the gap over kT. So a weak edge lowers the current, and isn't allowed to raise the open-circuit voltage, V = kT ln(J/J₀ + 1)/q. The efficiency is the greatest power on the diode's curve, J × V × the fill factor, over the sunlight's. All the sunlight above the gap would give 0.8 mA/cm² and 2.2%, which is Shockley and Queisser's limit. Defects, reflection and transport are left out.

| Thickness (nm) | J (mA/cm²) | Share of the light above the gap (%) | V (V) | Fill factor | Efficiency (%) |
| --- | --- | --- | --- | --- | --- |
| 50 | 0.18 | 22 | 2.869 | 0.949 | 0.5 |
| 100 | 0.30 | 37 | 2.882 | 0.949 | 0.8 |
| 200 | 0.45 | 56 | 2.893 | 0.949 | 1.2 |
| 500 | 0.63 | 78 | 2.901 | 0.949 | 1.7 |
| 1000 | 0.71 | 89 | 2.905 | 0.949 | 2.0 |
| 2000 | 0.75 | 94 | 2.906 | 0.949 | 2.1 |
| 5000 | 0.77 | 96 | 2.907 | 0.949 | 2.1 |

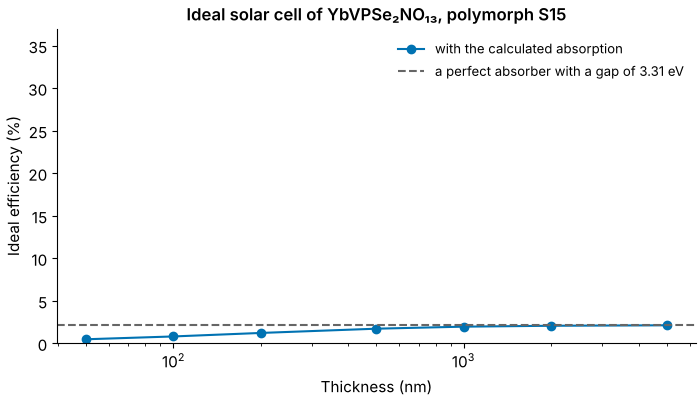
An ideal solar cell's efficiency against the film's thickness, with two passes of the light and a perfect absorber's dark current.

#### Error bars

Each value was found again from the coarser mesh's spectrum, and with the gap raised by its own error bar. Its error bar is the root of the sum of the two changes' squares. That covers the sampling of the Brillouin zone alone. The last column has each value with r²SCAN+rVV10+U's own gap, and so shows how much it hangs on the functional. Neither covers excitons, local fields or the lattice's motion.

|  | Finer mesh | Coarser mesh | Gap raised by its error bar | ± | With no shift |
| --- | --- | --- | --- | --- | --- |
| Mean electronic permittivity after the shift | 3.772 | 3.776 | 3.764 | 0.009 | 4.225 |
| Least principal permittivity | 3.587 | 3.588 | 3.581 | 0.007 | 3.998 |
| Greatest principal permittivity | 4.024 | 4.034 | 4.015 | 0.014 | 4.569 |
| Mean index at 589 nm | 2.0018 | 2.0030 | 1.9991 | 0.0030 | – |
| Birefringence at 589 nm without local fields | 0.1329 | 0.1358 | 0.1321 | 0.0030 | – |
| Abbe number | 20.1 | 20.2 | 20.4 | 0.3 | – |
| Energy at which absorption first reaches 1 per µm (eV) | 3.367 | 3.377 | 3.390 | 0.025 | 2.227 |
| Absorption 0.5 eV above the least direct gap (1/µm) | 6.48 | 6.31 | 6.52 | 0.18 | 4.39 |
| Absorption 1 eV above the least direct gap (1/µm) | 13.21 | 14.89 | 13.29 | 1.69 | 9.42 |
| Ideal solar efficiency of a 500 nm film (%) | 1.73 | 1.58 | 1.61 | 0.19 | 16.04 |
| Ideal solar efficiency of a 2 µm film (%) | 2.07 | 2.03 | 1.93 | 0.15 | 18.94 |
| Solar limit of a perfect absorber with the same gap (%) | 2.21 | 2.21 | 2.08 | 0.12 | 20.00 |
| Reflectance at 589 nm (%) | 11.14 | 11.15 | 11.10 | 0.04 | 14.29 |

The error bar of HSE06's gaps is the 0.0242 eV between its two meshes, and covers the mesh alone.

#### Limits

The filling of the f shell comes from one start, and other fillings weren't searched here.

The shift rests on HSE06. Another hybrid can give another gap, which the error bars don't cover.

Local fields differ between the axes, so they can change the birefringence by far more than its error bar here. A self-consistent response to a field includes them, and this spectrum doesn't.

Transitions within an open shell (d–d or f–f), which are weak but can set a crystal's colour, aren't described by independent electrons. Nor are the multiplets and the pull of a hole left in such a shell, so an edge that starts on one is rough.



Further known sources of error: the limited number of empty bands.

## Carrier masses of YbVPSe2NO13 (S15)

The bands are VASP's, in r²SCAN, with a Hubbard U where the polymorph has one.

The values are those of state S15, which stands for the polymorph.

### The bands

The cell, in Å, is the one relaxed in r²SCAN+rVV10, with 19 atoms. Tensors below are in its Cartesian frame, directions in square brackets are the nearest short multiples of its vectors, within 8°, and k-points are fractions of its reciprocal vectors.

```
    5.1173     0.0000     0.0000
    2.5159     6.5413     0.0000
    1.6478     0.1988     6.8800
```

The density was found in r²SCAN+U without spin–orbit coupling, in VASP, with plane waves to 500 eV on a 6×4×4 mesh. rVV10, which serves the forces, is left out. The last run stopped on the change in energy, with the density's residual still at 0.090. U − J is 5.1 eV on Yb f, as fixed by matching HSE06's moment in this compound. The moments were started parallel, which needn't be the lowest order, and the cell ended with 1.0 μB. That state is kept at every temperature. That parts the two spins' edges by 3 meV for holes and 0 meV for electrons. Once heat disorders the moments both spins would count alike, which can double a band's effective density of states and add up to (k/e) ln 2 to the size of its Seebeck coefficient.

VASP printed these iterations, with the energy, its change and the residuals:

```
       N       E                     dE             d eps       ncg     rms          rms(c)
DAV:   1     0.174585960249E+04    0.17459E+04   -0.65268E+04 33910   0.530E+03
DAV:   2     0.138527180483E+03   -0.16073E+04   -0.14518E+04 35550   0.138E+03
DAV:   3    -0.229449427143E+03   -0.36798E+03   -0.34878E+03 35472   0.389E+02
DAV:   4    -0.271449209158E+03   -0.42000E+02   -0.41211E+02 32288   0.119E+02
DAV:   5    -0.276511414133E+03   -0.50622E+01   -0.50008E+01 36096   0.363E+01
DAV:   6    -0.278188661277E+03   -0.16772E+01   -0.16516E+01 36888   0.180E+01    0.793E+01
DAV:   7    -0.210715243550E+03    0.67473E+02   -0.23266E+01 33784   0.854E+01    0.899E+01
DAV:   8    -0.209831015514E+03    0.88423E+00   -0.73431E+00 35488   0.219E+01    0.684E+01
DAV:   9    -0.206944192527E+03    0.28868E+01   -0.74527E+00 35712   0.827E+01    0.348E+01
DAV:  10    -0.208119759938E+03   -0.11756E+01   -0.53928E+00 35784   0.569E+01    0.329E+01
DAV:  11    -0.207663208696E+03    0.45655E+00   -0.29263E+00 36552   0.310E+01    0.253E+01
DAV:  12    -0.207882951590E+03   -0.21974E+00   -0.13282E+00 34104   0.722E+00    0.225E+01
DAV:  13    -0.207736190730E+03    0.14676E+00   -0.19127E-01 36968   0.643E+00    0.233E+01
DAV:  14    -0.207692033916E+03    0.44157E-01   -0.10819E-01 36800   0.721E+00    0.209E+01
DAV:  15    -0.207740035125E+03   -0.48001E-01   -0.85837E-02 35688   0.667E+00    0.155E+01
DAV:  16    -0.207750935223E+03   -0.10900E-01   -0.29983E-02 35120   0.403E+00    0.131E+01
DAV:  17    -0.207749857502E+03    0.10777E-02   -0.10765E-02 36984   0.242E+00    0.118E+01
DAV:  18    -0.207751904226E+03   -0.20467E-02   -0.38587E-03 37440   0.149E+00    0.107E+01
DAV:  19    -0.207752492041E+03   -0.58782E-03   -0.26083E-03 36768   0.852E-01    0.102E+01
DAV:  20    -0.207753264915E+03   -0.77287E-03   -0.66007E-04 27568   0.112E+00    0.935E+00
DAV:  21    -0.207754180759E+03   -0.91584E-03   -0.20137E-03 33144   0.261E+00    0.735E+00
DAV:  22    -0.207755282125E+03   -0.11014E-02   -0.25252E-03 36384   0.234E+00    0.568E+00
DAV:  23    -0.207755628509E+03   -0.34638E-03   -0.25685E-03 36136   0.393E-01    0.563E+00
DAV:  24    -0.207755553117E+03    0.75392E-04   -0.53450E-04 25904   0.178E-01    0.553E+00
DAV:  25    -0.207755535237E+03    0.17880E-04   -0.19666E-04 21600   0.932E-02    0.558E+00
DAV:  26    -0.207756237028E+03   -0.70179E-03   -0.12681E-04 19944   0.106E+00    0.486E+00
DAV:  27    -0.207756601489E+03   -0.36446E-03   -0.60801E-04 32640   0.130E+00    0.415E+00
DAV:  28    -0.207757273377E+03   -0.67189E-03   -0.37274E-04 25128   0.149E+00    0.327E+00
DAV:  29    -0.207757572020E+03   -0.29864E-03   -0.58864E-04 29600   0.862E-01    0.298E+00
DAV:  30    -0.207757642701E+03   -0.70681E-04   -0.36339E-04 26032   0.205E-01    0.291E+00
DAV:  31    -0.207757615759E+03    0.26942E-04   -0.93038E-05 16352   0.970E-02    0.294E+00
DAV:  32    -0.207757633457E+03   -0.17698E-04   -0.14658E-05 12328   0.781E-02    0.292E+00
DAV:  33    -0.207757755120E+03   -0.12166E-03   -0.64204E-06 11968   0.265E-01    0.277E+00
DAV:  34    -0.207758005259E+03   -0.25014E-03   -0.45979E-05 15232   0.636E-01    0.248E+00
DAV:  35    -0.207757979561E+03    0.25697E-04   -0.45695E-05 15424   0.786E-02    0.249E+00
DAV:  36    -0.207758032680E+03   -0.53119E-04   -0.14353E-05 11296   0.175E-01    0.242E+00
DAV:  37    -0.207758055892E+03   -0.23212E-04   -0.14399E-05 11080   0.111E-01    0.245E+00
DAV:  38    -0.207758001999E+03    0.53892E-04   -0.78995E-06 10904   0.144E-01    0.252E+00
DAV:  39    -0.207758045609E+03   -0.43610E-04   -0.15510E-05 10752   0.279E-01    0.242E+00
DAV:  40    -0.207758068753E+03   -0.23144E-04   -0.10585E-05 10600   0.721E-02    0.239E+00
DAV:  41    -0.207758107295E+03   -0.38542E-04   -0.21704E-05 10768   0.287E-01    0.235E+00
DAV:  42    -0.207758164605E+03   -0.57310E-04   -0.19710E-05 10824   0.199E-01    0.215E+00
DAV:  43    -0.207758264969E+03   -0.10036E-03   -0.85750E-05 17352   0.539E-01    0.184E+00
DAV:  44    -0.207758275790E+03   -0.10821E-04   -0.18642E-04 21224   0.120E-01    0.183E+00
DAV:  45    -0.207758318801E+03   -0.43011E-04   -0.22997E-05 12120   0.227E-01    0.175E+00
DAV:  46    -0.207758484750E+03   -0.16595E-03   -0.64220E-05 14752   0.734E-01    0.143E+00
DAV:  47    -0.207758687968E+03   -0.20322E-03   -0.20675E-04 21400   0.145E+00    0.107E+00
DAV:  48    -0.207758716254E+03   -0.28286E-04   -0.20172E-04 22352   0.113E-01    0.985E-01
DAV:  49    -0.207758728761E+03   -0.12507E-04   -0.20649E-05 10824   0.156E-01    0.997E-01
DAV:  50    -0.207758744221E+03   -0.15460E-04   -0.14271E-05 10248   0.281E-01    0.903E-01
DAV:  51    -0.207758747515E+03   -0.32939E-05   -0.35759E-05 12272   0.338E-01
   1 F= -.20775875E+03 E0= -.20775875E+03  d E =-.533468E-43  mag=     1.0000
```

Transport needs the bands' slopes within a few kT of each edge, which a uniform mesh smooths over where a valley is narrow. So the levels were found on a 10×6×6 mesh, and its spacing was then halved, up to three times, wherever a band bends sharply near an edge. That gave 382 distinct k-points, 184 of them on the uniform mesh. 18 valence and 5 conduction levels come within 1.2 eV of the edges, and BoltzTraP2 fitted each by a Fourier series that reaches 86 Å in real space. The density, the levels and the fit took 2816 s on 16 CPUs (AMD EPYC).

These are the levels in eV that VASP returned at the 160 k-points that come nearest to either edge, with the nearest first. V1 is the highest valence level and C1 the lowest conduction level.

| k | V3 | V2 | V1 | C1 | C2 | C3 |
| --- | --- | --- | --- | --- | --- | --- |
| (0, 0.5, 0) | 2.1193 | 2.3179 | 2.3203 | 4.4961 | 4.4964 | 4.9282 |
| (0, 0.417, 0) | 2.1175 | 2.3142 | 2.3163 | 4.4965 | 4.4967 | 4.9267 |
| (0, 0.417, 0.083) | 2.1124 | 2.3209 | 2.3220 | 4.4967 | 4.4970 | 4.9249 |
| (0, 0.5, 0.083) | 2.1116 | 2.3210 | 2.3234 | 4.4967 | 4.4969 | 4.9263 |
| (0, 0.5, 0.5) | 2.0700 | 2.3439 | 2.3470 | 4.5044 | 4.5047 | 4.9033 |
| (0, 0.417, −0.083) | 2.1068 | 2.3139 | 2.3169 | 4.4974 | 4.4976 | 4.9245 |
| (0, 0.333, 0.083) | 2.1103 | 2.3150 | 2.3150 | 4.4976 | 4.4977 | 4.9208 |
| (0, 0.5, 0.417) | 2.0651 | 2.3433 | 2.3464 | 4.5039 | 4.5041 | 4.9047 |
| (0, 0.333, 0) | 2.1135 | 2.3053 | 2.3071 | 4.4977 | 4.4977 | 4.9224 |
| (0, 0.417, 0.167) | 2.0948 | 2.3310 | 2.3316 | 4.4978 | 4.4980 | 4.9200 |
| (0, 0.5, 0.167) | 2.0920 | 2.3281 | 2.3305 | 4.4980 | 4.4981 | 4.9211 |
| (0, 0.333, 0.167) | 2.0935 | 2.3263 | 2.3274 | 4.4985 | 4.4986 | 4.9163 |
| (0, 0.333, −0.083) | 2.0997 | 2.3022 | 2.3053 | 4.4987 | 4.4988 | 4.9202 |
| (0, 0.417, 0.333) | 2.0601 | 2.3440 | 2.3452 | 4.5020 | 4.5021 | 4.9078 |
| (0, 0.25, 0.083) | 2.1064 | 2.3064 | 2.3067 | 4.4989 | 4.4990 | 4.9150 |
| (0, 0.417, −0.167) | 2.0847 | 2.3181 | 2.3215 | 4.4989 | 4.4989 | 4.9193 |
| (0, 0.417, 0.417) | 2.0615 | 2.3430 | 2.3450 | 4.5037 | 4.5040 | 4.9037 |
| (0, 0.25, 0) | 2.1088 | 2.2951 | 2.2970 | 4.4992 | 4.4994 | 4.9163 |
| (0, 0.25, 0.167) | 2.0890 | 2.3186 | 2.3204 | 4.4996 | 4.4996 | 4.9108 |
| (0.05, 0.5, 0.333) | 2.0624 | 2.3414 | 2.3443 | 4.5167 | 4.5167 | 4.9081 |
| (0, 0.417, 0.25) | 2.0733 | 2.3397 | 2.3405 | 4.4998 | 4.4999 | 4.9137 |
| (0, 0.333, −0.167) | 2.0749 | 2.3037 | 2.3071 | 4.5001 | 4.5003 | 4.9150 |
| (0, 0.25, −0.083) | 2.0922 | 2.2906 | 2.2937 | 4.5001 | 4.5005 | 4.9141 |
| (0, 0.5, 0.25) | 2.0694 | 2.3355 | 2.3382 | 4.5001 | 4.5001 | 4.9146 |
| (0.05, 0.417, 0.333) | 2.0592 | 2.3430 | 2.3439 | 4.5167 | 4.5168 | 4.9073 |
| (0, 0.167, 0.083) | 2.1011 | 2.2991 | 2.2995 | 4.5002 | 4.5006 | 4.9087 |
| (0, 0.333, 0.25) | 2.0720 | 2.3355 | 2.3366 | 4.5002 | 4.5002 | 4.9102 |
| (0, 0.5, 0.333) | 2.0585 | 2.3408 | 2.3436 | 4.5022 | 4.5024 | 4.9087 |
| (0.05, 0.417, 0.25) | 2.0708 | 2.3432 | 2.3436 | 4.5147 | 4.5149 | 4.9132 |
| (0, 0.167, 0) | 2.1049 | 2.2877 | 2.2902 | 4.5005 | 4.5009 | 4.9100 |
| (0, 0.167, 0.167) | 2.0816 | 2.3108 | 2.3122 | 4.5008 | 4.5011 | 4.9048 |
| (0, 0.417, −0.25) | 2.0597 | 2.3233 | 2.3268 | 4.5008 | 4.5009 | 4.9128 |
| (0, 0.25, 0.25) | 2.0667 | 2.3268 | 2.3290 | 4.5009 | 4.5010 | 4.9051 |
| (0, 0.167, −0.083) | 2.0867 | 2.2839 | 2.2872 | 4.5013 | 4.5019 | 4.9079 |
| (0, 0.25, −0.167) | 2.0645 | 2.2907 | 2.2938 | 4.5014 | 4.5019 | 4.9092 |
| (0, 0.083, 0) | 2.1025 | 2.2846 | 2.2879 | 4.5015 | 4.5021 | 4.9051 |
| (0, 0.083, 0.083) | 2.0950 | 2.2930 | 2.2948 | 4.5015 | 4.5020 | 4.9038 |
| (0.05, 0.5, 0.417) | 2.0698 | 2.3393 | 2.3424 | 4.5183 | 4.5185 | 4.9041 |
| (0, 0.333, −0.25) | 2.0485 | 2.3067 | 2.3099 | 4.5018 | 4.5022 | 4.9087 |
| (0, 0, 0) | 2.1016 | 2.2839 | 2.2875 | 4.5019 | 4.5025 | 4.9033 |
| (0, 0.167, 0.25) | 2.0572 | 2.3175 | 2.3196 | 4.5019 | 4.5022 | 4.8995 |
| (0, 0.083, 0.167) | 2.0713 | 2.3034 | 2.3035 | 4.5020 | 4.5025 | 4.9000 |
| (0, 0.333, 0.333) | 2.0560 | 2.3384 | 2.3390 | 4.5021 | 4.5022 | 4.9046 |
| (0, 0, 0.083) | 2.0891 | 2.2878 | 2.2906 | 4.5021 | 4.5028 | 4.9018 |
| (0, 0.083, −0.083) | 2.0858 | 2.2837 | 2.2870 | 4.5021 | 4.5027 | 4.9034 |
| (0, 0.167, −0.167) | 2.0559 | 2.2845 | 2.2873 | 4.5026 | 4.5032 | 4.9033 |
| (0, 0.25, 0.333) | 2.0484 | 2.3275 | 2.3294 | 4.5026 | 4.5028 | 4.8997 |
| (0, 0.417, −0.333) | 2.0472 | 2.3284 | 2.3318 | 4.5027 | 4.5030 | 4.9070 |
| (0, 0.417, 0.5) | 2.0645 | 2.3387 | 2.3413 | 4.5045 | 4.5048 | 4.9021 |
| (0, 0, 0.167) | 2.0603 | 2.2945 | 2.2957 | 4.5029 | 4.5035 | 4.8979 |
| (0, 0.083, 0.25) | 2.0439 | 2.3075 | 2.3088 | 4.5029 | 4.5033 | 4.8949 |
| (0, 0.25, −0.25) | 2.0375 | 2.2919 | 2.2944 | 4.5030 | 4.5035 | 4.9032 |
| (0.05, 0.333, 0.25) | 2.0659 | 2.3392 | 2.3410 | 4.5156 | 4.5157 | 4.9100 |
| (0, 0.083, −0.167) | 2.0537 | 2.2868 | 2.2889 | 4.5031 | 4.5037 | 4.8991 |
| (0, 0.167, 0.333) | 2.0372 | 2.3160 | 2.3182 | 4.5033 | 4.5036 | 4.8944 |
| (0.05, 0.5, 0.25) | 2.0707 | 2.3379 | 2.3406 | 4.5144 | 4.5146 | 4.9140 |
| (0, 0.333, −0.333) | 2.0279 | 2.3104 | 2.3132 | 4.5035 | 4.5039 | 4.9032 |
| (0, 0, 0.25) | 2.0303 | 2.2973 | 2.2975 | 4.5038 | 4.5043 | 4.8928 |
| (0, 0.167, −0.25) | 2.0270 | 2.2852 | 2.2869 | 4.5038 | 4.5044 | 4.8978 |
| (0, 0.333, 0.417) | 2.0514 | 2.3344 | 2.3347 | 4.5039 | 4.5041 | 4.9005 |
| (0, 0.083, 0.333) | 2.0233 | 2.3048 | 2.3066 | 4.5041 | 4.5045 | 4.8902 |
| (0, 0.083, −0.25) | 2.0223 | 2.2881 | 2.2889 | 4.5041 | 4.5047 | 4.8939 |
| (0, 0.25, 0.417) | 2.0393 | 2.3206 | 2.3218 | 4.5041 | 4.5045 | 4.8958 |
| (0, 0.417, −0.417) | 2.0578 | 2.3334 | 2.3365 | 4.5042 | 4.5045 | 4.9033 |
| (0, 0.25, −0.333) | 2.0174 | 2.2941 | 2.2956 | 4.5043 | 4.5048 | 4.8980 |
| (0, 0.167, 0.417) | 2.0264 | 2.3074 | 2.3093 | 4.5045 | 4.5049 | 4.8907 |
| (0, 0.333, −0.417) | 2.0411 | 2.3165 | 2.3185 | 4.5046 | 4.5050 | 4.8997 |
| (0, 0, 0.333) | 2.0105 | 2.2942 | 2.2953 | 4.5047 | 4.5053 | 4.8882 |
| (0, 0.333, 0.5) | 2.0505 | 2.3254 | 2.3265 | 4.5047 | 4.5051 | 4.8987 |
| (0, 0.167, −0.333) | 2.0086 | 2.2858 | 2.2862 | 4.5049 | 4.5055 | 4.8929 |
| (0, 0.083, 0.417) | 2.0132 | 2.2968 | 2.2988 | 4.5050 | 4.5055 | 4.8868 |
| (0, 0.083, −0.333) | 2.0044 | 2.2867 | 2.2870 | 4.5050 | 4.5056 | 4.8893 |
| (0, 0.25, 0.5) | 2.0343 | 2.3096 | 2.3100 | 4.5050 | 4.5055 | 4.8940 |
| (0, 0.25, −0.417) | 2.0224 | 2.2997 | 2.3002 | 4.5051 | 4.5057 | 4.8948 |
| (0, 0.167, 0.5) | 2.0196 | 2.2964 | 2.2978 | 4.5053 | 4.5059 | 4.8891 |
| (0, 0, 0.417) | 2.0036 | 2.2891 | 2.2907 | 4.5054 | 4.5060 | 4.8851 |
| (0, 0.083, 0.5) | 2.0077 | 2.2888 | 2.2906 | 4.5054 | 4.5060 | 4.8854 |
| (0, 0.167, −0.417) | 2.0089 | 2.2885 | 2.2892 | 4.5054 | 4.5060 | 4.8899 |
| (0, 0.083, −0.417) | 2.0019 | 2.2855 | 2.2867 | 4.5055 | 4.5061 | 4.8863 |
| (0, 0, 0.5) | 2.0028 | 2.2865 | 2.2883 | 4.5056 | 4.5062 | 4.8840 |
| (0.05, −0.417, 0.417) | 2.0629 | 2.3340 | 2.3375 | 4.5188 | 4.5191 | 4.9027 |
| (0.05, 0.333, 0.333) | 2.0507 | 2.3360 | 2.3374 | 4.5172 | 4.5173 | 4.9042 |
| (0.05, 0.417, 0.417) | 2.0644 | 2.3354 | 2.3369 | 4.5183 | 4.5183 | 4.9032 |
| (0.05, −0.417, 0.5) | 2.0691 | 2.3337 | 2.3367 | 4.5193 | 4.5198 | 4.9015 |
| (0.05, 0.417, 0.167) | 2.0912 | 2.3363 | 2.3366 | 4.5129 | 4.5132 | 4.9196 |
| (0.05, 0.5, 0.5) | 2.0763 | 2.3333 | 2.3365 | 4.5190 | 4.5192 | 4.9027 |
| (0.05, 0.333, 0.167) | 2.0875 | 2.3337 | 2.3353 | 4.5142 | 4.5143 | 4.9160 |
| (0.05, −0.417, 0.333) | 2.0547 | 2.3313 | 2.3351 | 4.5171 | 4.5173 | 4.9064 |
| (0.05, 0.25, 0.25) | 2.0576 | 2.3309 | 2.3340 | 4.5170 | 4.5170 | 4.9050 |
| (0.05, −0.417, −0.417) | 2.0654 | 2.3317 | 2.3339 | 4.5185 | 4.5189 | 4.9031 |
| (0.05, −0.417, 0) | 2.1092 | 2.3034 | 2.3058 | 4.5102 | 4.5104 | 4.9258 |
| (0.05, −0.417, −0.083) | 2.1005 | 2.3066 | 2.3079 | 4.5104 | 4.5106 | 4.9240 |
| (0.05, 0.5, 0) | 2.1101 | 2.3133 | 2.3155 | 4.5106 | 4.5108 | 4.9275 |
| (0.05, −0.333, 0) | 2.1034 | 2.2908 | 2.2931 | 4.5106 | 4.5107 | 4.9215 |
| (0.05, −0.333, −0.083) | 2.0983 | 2.2972 | 2.2976 | 4.5106 | 4.5108 | 4.9198 |
| (0.05, 0.5, 0.083) | 2.1067 | 2.3200 | 2.3223 | 4.5110 | 4.5113 | 4.9256 |
| (0.05, −0.417, 0.083) | 2.1022 | 2.3074 | 2.3108 | 4.5110 | 4.5113 | 4.9238 |
| (0.05, 0.5, −0.083) | 2.0985 | 2.3121 | 2.3142 | 4.5111 | 4.5112 | 4.9255 |
| (0.1, 0.333, 0.167) | 2.0682 | 2.3305 | 2.3328 | 4.5559 | 4.5559 | 4.9147 |
| (0.05, −0.25, −0.083) | 2.0939 | 2.2885 | 2.2888 | 4.5114 | 4.5114 | 4.9140 |
| (0.05, −0.25, 0) | 2.0955 | 2.2807 | 2.2832 | 4.5117 | 4.5117 | 4.9154 |
| (0.05, 0.417, 0) | 2.1078 | 2.3160 | 2.3175 | 4.5118 | 4.5119 | 4.9262 |
| (0.05, −0.333, 0.083) | 2.0916 | 2.2931 | 2.2968 | 4.5118 | 4.5119 | 4.9194 |
| (0.05, 0.417, 0.083) | 2.1061 | 2.3257 | 2.3265 | 4.5119 | 4.5121 | 4.9245 |
| (0.05, 0.5, 0.167) | 2.0908 | 2.3297 | 2.3321 | 4.5124 | 4.5126 | 4.9205 |
| (0.05, −0.417, −0.167) | 2.0815 | 2.3143 | 2.3150 | 4.5120 | 4.5121 | 4.9191 |
| (0.05, −0.333, −0.167) | 2.0814 | 2.3081 | 2.3089 | 4.5120 | 4.5121 | 4.9153 |
| (0.05, 0.417, −0.083) | 2.0939 | 2.3101 | 2.3124 | 4.5124 | 4.5125 | 4.9240 |
| (0.05, −0.25, −0.167) | 2.0781 | 2.3006 | 2.3019 | 4.5125 | 4.5126 | 4.9097 |
| (0.05, 0.5, −0.167) | 2.0765 | 2.3147 | 2.3167 | 4.5126 | 4.5126 | 4.9204 |
| (0.05, −0.417, 0.167) | 2.0837 | 2.3162 | 2.3200 | 4.5126 | 4.5128 | 4.9186 |
| (0.05, −0.167, −0.083) | 2.0893 | 2.2830 | 2.2841 | 4.5126 | 4.5128 | 4.9078 |
| (0.05, −0.25, 0.083) | 2.0785 | 2.2826 | 2.2862 | 4.5131 | 4.5133 | 4.9134 |
| (0.05, −0.167, 0) | 2.0896 | 2.2764 | 2.2795 | 4.5131 | 4.5134 | 4.9092 |
| (0.05, 0.333, 0) | 2.1044 | 2.3108 | 2.3118 | 4.5133 | 4.5134 | 4.9221 |
| (0.05, −0.167, −0.167) | 2.0728 | 2.2946 | 2.2952 | 4.5134 | 4.5135 | 4.9038 |
| (0.05, 0.333, 0.083) | 2.1029 | 2.3230 | 2.3236 | 4.5135 | 4.5135 | 4.9206 |
| (0.05, 0.417, −0.167) | 2.0691 | 2.3074 | 2.3101 | 4.5136 | 4.5137 | 4.9187 |
| (0.05, −0.333, 0.167) | 2.0694 | 2.3009 | 2.3048 | 4.5137 | 4.5138 | 4.9143 |
| (0.05, 0.333, −0.083) | 2.0892 | 2.3010 | 2.3032 | 4.5139 | 4.5141 | 4.9198 |
| (0.05, −0.083, −0.083) | 2.0851 | 2.2804 | 2.2828 | 4.5140 | 4.5143 | 4.9030 |
| (0.05, 0.5, −0.417) | 2.0715 | 2.3269 | 2.3298 | 4.5184 | 4.5187 | 4.9041 |
| (0.05, −0.417, −0.25) | 2.0626 | 2.3223 | 2.3231 | 4.5143 | 4.5144 | 4.9129 |
| (0.05, −0.333, −0.25) | 2.0622 | 2.3187 | 2.3195 | 4.5143 | 4.5144 | 4.9094 |
| (0.05, −0.25, −0.25) | 2.0583 | 2.3113 | 2.3129 | 4.5145 | 4.5147 | 4.9042 |
| (0.05, −0.083, −0.167) | 2.0655 | 2.2886 | 2.2893 | 4.5145 | 4.5148 | 4.8990 |
| (0.05, −0.417, −0.333) | 2.0577 | 2.3281 | 2.3295 | 4.5166 | 4.5169 | 4.9071 |
| (0.05, 0.5, −0.25) | 2.0568 | 2.3182 | 2.3205 | 4.5146 | 4.5148 | 4.9139 |
| (0.05, −0.167, 0.083) | 2.0683 | 2.2793 | 2.2828 | 4.5146 | 4.5150 | 4.9074 |
| (0.05, −0.083, 0) | 2.0871 | 2.2775 | 2.2810 | 4.5146 | 4.5150 | 4.9045 |
| (0.05, 0.25, 0) | 2.1000 | 2.3015 | 2.3025 | 4.5147 | 4.5150 | 4.9161 |
| (0.05, 0.333, −0.167) | 2.0626 | 2.2941 | 2.2969 | 4.5148 | 4.5151 | 4.9145 |
| (0.05, 0.25, 0.083) | 2.0973 | 2.3155 | 2.3165 | 4.5149 | 4.5152 | 4.9149 |
| (0.05, −0.417, 0.25) | 2.0625 | 2.3251 | 2.3289 | 4.5149 | 4.5149 | 4.9121 |
| (0.05, 0.25, 0.167) | 2.0799 | 2.3266 | 2.3291 | 4.5157 | 4.5159 | 4.9107 |
| (0.05, −0.167, −0.25) | 2.0511 | 2.3033 | 2.3046 | 4.5150 | 4.5153 | 4.8985 |
| (0.05, 0.25, −0.083) | 2.0847 | 2.2894 | 2.2919 | 4.5151 | 4.5155 | 4.9137 |
| (0.05, −0.25, 0.167) | 2.0526 | 2.2896 | 2.2930 | 4.5151 | 4.5154 | 4.9086 |
| (0.05, 0, −0.083) | 2.0815 | 2.2789 | 2.2822 | 4.5153 | 4.5157 | 4.9011 |
| (0.05, 0.417, −0.25) | 2.0441 | 2.3063 | 2.3091 | 4.5153 | 4.5156 | 4.9122 |
| (0.05, 0, −0.167) | 2.0575 | 2.2812 | 2.2833 | 4.5156 | 4.5160 | 4.8970 |
| (0.05, 0, 0) | 2.0876 | 2.2814 | 2.2850 | 4.5157 | 4.5162 | 4.9029 |
| (0.05, 0.167, 0) | 2.0951 | 2.2927 | 2.2946 | 4.5158 | 4.5162 | 4.9097 |
| (0.05, 0.167, −0.083) | 2.0809 | 2.2810 | 2.2841 | 4.5158 | 4.5163 | 4.9075 |
| (0.05, −0.083, −0.25) | 2.0409 | 2.2942 | 2.2945 | 4.5158 | 4.5161 | 4.8940 |
| (0.05, 0.083, −0.083) | 2.0797 | 2.2782 | 2.2818 | 4.5159 | 4.5164 | 4.9028 |
| (0.05, 0.25, −0.167) | 2.0567 | 2.2805 | 2.2833 | 4.5159 | 4.5163 | 4.9086 |
| (0.05, −0.333, 0.25) | 2.0469 | 2.3093 | 2.3129 | 4.5159 | 4.5161 | 4.9081 |
| (0.05, 0.25, 0.333) | 2.0397 | 2.3252 | 2.3281 | 4.5181 | 4.5182 | 4.8995 |
| (0.05, −0.333, −0.417) | 2.0516 | 2.3272 | 2.3281 | 4.5188 | 4.5194 | 4.8999 |
| (0.05, −0.083, 0.083) | 2.0654 | 2.2829 | 2.2859 | 4.5160 | 4.5165 | 4.9030 |
| (0.1, 0.5, 0.333) | 2.0719 | 2.3253 | 2.3280 | 4.5571 | 4.5573 | 4.9063 |
| (0.05, 0.083, 0) | 2.0905 | 2.2864 | 2.2893 | 4.5161 | 4.5166 | 4.9048 |
| (0.05, 0.167, 0.083) | 2.0889 | 2.3076 | 2.3078 | 4.5162 | 4.5167 | 4.9087 |
| (0.05, 0.333, −0.25) | 2.0337 | 2.2891 | 2.2917 | 4.5162 | 4.5165 | 4.9081 |
| (0.05, 0.083, −0.167) | 2.0520 | 2.2747 | 2.2775 | 4.5163 | 4.5167 | 4.8984 |
| (0.05, 0.167, −0.167) | 2.0521 | 2.2733 | 2.2763 | 4.5164 | 4.5168 | 4.9027 |
| (0.05, −0.167, 0.167) | 2.0382 | 2.2861 | 2.2886 | 4.5166 | 4.5172 | 4.9030 |
| (0.05, 0, −0.25) | 2.0300 | 2.2827 | 2.2835 | 4.5167 | 4.5171 | 4.8920 |
| (0.05, −0.333, −0.333) | 2.0513 | 2.3257 | 2.3258 | 4.5167 | 4.5170 | 4.9039 |

BoltzTraP2 returned 2.3479 eV for the valence band's top and 4.4961 eV for the conduction band's bottom. Their difference is a gap of 2.148 eV, against 0.510 eV in the run that relaxed the cell, which had rVV10 and other settings, and no Hubbard term. The gap is left as it is, with no hybrid's correction.

A series can swing between its points, so 36 further k-points beside the edges were calculated and kept out of the fit:

| k | V1 calculated | V1 fitted | C1 calculated | C1 fitted |
| --- | --- | --- | --- | --- |
| (−0.004, 0.171, −0.012) | 2.2891 | 2.2891 | 4.5005 | 4.5005 |
| (0.011, 0.14, −0.009) | 2.2897 | 2.2897 | 4.5019 | 4.5019 |
| (−0.028, 0.15, 0.032) | 2.2861 | 2.2861 | 4.5042 | 4.5042 |
| (0.023, 0.099, 0.059) | 2.2961 | 2.2962 | 4.5048 | 4.5048 |
| (−0.004, 0.338, −0.012) | 2.3064 | 2.3064 | 4.4978 | 4.4977 |
| (0.011, 0.307, −0.009) | 2.3050 | 2.3051 | 4.4993 | 4.4993 |
| (−0.028, 0.317, 0.032) | 2.2996 | 2.2997 | 4.5015 | 4.5015 |
| (0.023, 0.265, 0.059) | 2.3096 | 2.3096 | 4.5024 | 4.5024 |
| (−0.004, 0.338, 0.155) | 2.3249 | 2.3249 | 4.4982 | 4.4983 |
| (0.011, 0.307, 0.158) | 2.3271 | 2.3270 | 4.4998 | 4.4997 |
| (−0.028, 0.317, 0.199) | 2.3214 | 2.3214 | 4.5033 | 4.5034 |
| (0.023, 0.265, 0.226) | 2.3330 | 2.3330 | 4.5040 | 4.5040 |
| (−0.004, 0.338, 0.322) | 2.3389 | 2.3389 | 4.5019 | 4.5019 |
| (0.011, 0.307, 0.325) | 2.3375 | 2.3375 | 4.5029 | 4.5029 |
| (−0.028, 0.317, 0.365) | 2.3320 | 2.3320 | 4.5077 | 4.5077 |
| (0.023, 0.265, 0.392) | 2.3254 | 2.3255 | 4.5068 | 4.5068 |
| (−0.004, −0.495, −0.012) | 2.3204 | 2.3204 | 4.4963 | 4.4962 |
| (0.011, 0.474, −0.009) | 2.3198 | 2.3199 | 4.4970 | 4.4970 |
| (−0.028, 0.484, 0.032) | 2.3176 | 2.3177 | 4.5008 | 4.5008 |
| (0.023, 0.432, 0.059) | 2.3231 | 2.3231 | 4.4998 | 4.4998 |
| (−0.004, −0.495, 0.155) | 2.3285 | 2.3284 | 4.4980 | 4.4979 |
| (0.011, 0.474, 0.158) | 2.3325 | 2.3324 | 4.4985 | 4.4985 |
| (−0.028, 0.484, 0.199) | 2.3273 | 2.3272 | 4.5034 | 4.5034 |
| (0.023, 0.432, 0.226) | 2.3418 | 2.3417 | 4.5023 | 4.5023 |
| (−0.004, −0.495, 0.322) | 2.3417 | 2.3416 | 4.5021 | 4.5020 |
| (0.011, 0.474, 0.325) | 2.3465 | 2.3464 | 4.5027 | 4.5026 |
| (−0.028, 0.484, 0.365) | 2.3383 | 2.3382 | 4.5077 | 4.5076 |
| (0.023, 0.432, 0.392) | 2.3462 | 2.3463 | 4.5063 | 4.5063 |
| (−0.004, −0.495, 0.488) | 2.3468 | 2.3467 | 4.5046 | 4.5045 |
| (0.011, 0.474, 0.491) | 2.3458 | 2.3457 | 4.5051 | 4.5051 |
| (−0.028, 0.484, −0.468) | 2.3451 | 2.3450 | 4.5091 | 4.5091 |
| (0.023, 0.432, −0.441) | 2.3340 | 2.3341 | 4.5073 | 4.5073 |
| (0.096, 0.338, 0.155) | 2.3325 | 2.3325 | 4.5511 | 4.5512 |
| (0.111, 0.307, 0.158) | 2.3294 | 2.3293 | 4.5684 | 4.5683 |
| (0.072, 0.317, 0.199) | 2.3372 | 2.3372 | 4.5304 | 4.5303 |
| (0.123, 0.265, 0.226) | 2.3246 | 2.3253 | 4.5838 | 4.5835 |

Over all the bands, weighted by how near each level is to its edge, the root mean square miss is 0.1 meV. The series overshoots the calculated edges by 1 meV at most.

### Valleys and band edges

A valley is a minimum of a band's distance from the gap. Minima with a barrier of under 15 meV between them count as one valley, which is placed at a point of symmetry if it holds one, and its depth is that of its lowest point. These lie within 0.3 eV of their edge. Copies are those that symmetry makes, less any that are joined in that way, and more copies or bands hold more carriers at the same energy. Each band here holds one electron to a cell, since the two spins are counted apart.

| Carriers | k | Depth (eV) | Copies | Bands |
| --- | --- | --- | --- | --- |
| holes | (0, 0.5, 0.5) | 0.000 | 1 | 2 |
| holes | (0.5, 0, 0.5) | 0.084 | 1 | 2 |
| holes | (0.191, −0.483, −0.483) | 0.216 | 2 | 2 |
| holes | (0, 0.5, 0) | 0.231 | 1 | 2 |
| electrons | (0, 0.5, 0) | 0.000 | 1 | 2 |

The highest valence band is 0.21 eV wide among the calculated points, and the lowest conduction band 0.45 eV.

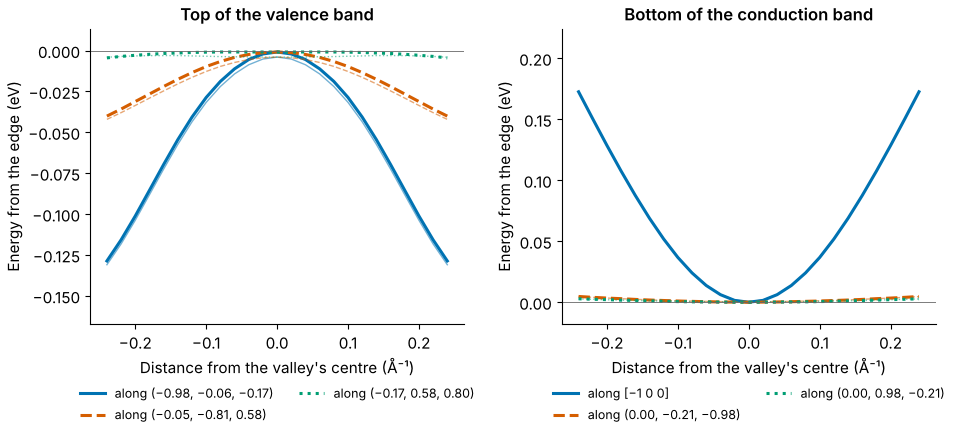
The interpolated bands of YbVPSe2NO13 (S15) near each edge, in r²SCAN+U, along the three principal axes of that side's conductivity. Thick lines are the band at the edge, and thin ones any of the next three that come into view. The two panels have their own scales.

The band at the holes' edge, in eV from that edge, through k = (0, 0.5, 0.5):

| Distance (Å⁻¹) | Along (−0.98, −0.06, −0.17) | Along (−0.05, −0.81, 0.58) | Along (−0.17, 0.58, 0.80) |
| --- | --- | --- | --- |
| −0.24 | −0.1287 | −0.0401 | −0.0045 |
| −0.22 | −0.1158 | −0.0358 | −0.0036 |
| −0.20 | −0.1012 | −0.0312 | −0.0029 |
| −0.18 | −0.0855 | −0.0266 | −0.0023 |
| −0.16 | −0.0697 | −0.0220 | −0.0018 |
| −0.14 | −0.0545 | −0.0176 | −0.0015 |
| −0.12 | −0.0407 | −0.0135 | −0.0012 |
| −0.10 | −0.0287 | −0.0098 | −0.0010 |
| −0.08 | −0.0189 | −0.0067 | −0.0009 |
| −0.06 | −0.0112 | −0.0042 | −0.0009 |
| −0.04 | −0.0055 | −0.0024 | −0.0009 |
| −0.02 | −0.0021 | −0.0013 | −0.0009 |
| 0.00 | −0.0009 | −0.0009 | −0.0009 |
| 0.02 | −0.0021 | −0.0013 | −0.0009 |
| 0.04 | −0.0055 | −0.0024 | −0.0009 |
| 0.06 | −0.0112 | −0.0042 | −0.0009 |
| 0.08 | −0.0189 | −0.0067 | −0.0009 |
| 0.10 | −0.0287 | −0.0098 | −0.0010 |
| 0.12 | −0.0407 | −0.0135 | −0.0012 |
| 0.14 | −0.0545 | −0.0176 | −0.0015 |
| 0.16 | −0.0697 | −0.0220 | −0.0018 |
| 0.18 | −0.0855 | −0.0266 | −0.0023 |
| 0.20 | −0.1012 | −0.0312 | −0.0029 |
| 0.22 | −0.1158 | −0.0358 | −0.0036 |
| 0.24 | −0.1287 | −0.0401 | −0.0045 |

Its rise is its mean move away from the gap at ±0.04 Å⁻¹, and a parabola has m/mₑ = 3.81 eV Å² × k² over that rise. These masses are the fitted series' at this one point, and the next section's average over all the warm carriers.

| Along | Rise (meV) | Mass (mₑ) |
| --- | --- | --- |
| (−0.98, −0.06, −0.17) | 4.60 | 1.3 |
| (−0.05, −0.81, 0.58) | 1.50 | 4.1 |
| (−0.17, 0.58, 0.80) | 0.00 | flat |

The band at the electrons' edge, in eV from that edge, through k = (0, 0.5, 0):

| Distance (Å⁻¹) | Along [−1 0 0] | Along (0.00, −0.21, −0.98) | Along (0.00, 0.98, −0.21) |
| --- | --- | --- | --- |
| −0.24 | 0.1725 | 0.0047 | 0.0028 |
| −0.22 | 0.1503 | 0.0040 | 0.0024 |
| −0.20 | 0.1285 | 0.0034 | 0.0021 |
| −0.18 | 0.1075 | 0.0029 | 0.0017 |
| −0.16 | 0.0875 | 0.0023 | 0.0014 |
| −0.14 | 0.0688 | 0.0018 | 0.0011 |
| −0.12 | 0.0518 | 0.0014 | 0.0008 |
| −0.10 | 0.0367 | 0.0010 | 0.0005 |
| −0.08 | 0.0240 | 0.0007 | 0.0003 |
| −0.06 | 0.0137 | 0.0004 | 0.0002 |
| −0.04 | 0.0062 | 0.0002 | 0.0001 |
| −0.02 | 0.0015 | 0.0001 | 0.0000 |
| 0.00 | 0.0000 | 0.0000 | 0.0000 |
| 0.02 | 0.0015 | 0.0001 | 0.0000 |
| 0.04 | 0.0062 | 0.0002 | 0.0001 |
| 0.06 | 0.0137 | 0.0004 | 0.0002 |
| 0.08 | 0.0240 | 0.0007 | 0.0003 |
| 0.10 | 0.0367 | 0.0010 | 0.0005 |
| 0.12 | 0.0518 | 0.0014 | 0.0008 |
| 0.14 | 0.0688 | 0.0018 | 0.0011 |
| 0.16 | 0.0875 | 0.0023 | 0.0014 |
| 0.18 | 0.1075 | 0.0029 | 0.0017 |
| 0.20 | 0.1285 | 0.0034 | 0.0021 |
| 0.22 | 0.1503 | 0.0040 | 0.0024 |
| 0.24 | 0.1725 | 0.0047 | 0.0028 |

Its rises and masses are found in the same way.

| Along | Rise (meV) | Mass (mₑ) |
| --- | --- | --- |
| [−1 0 0] | 6.20 | 0.98 |
| (0.00, −0.21, −0.98) | 0.20 | flat |
| (0.00, 0.98, −0.21) | 0.10 | flat |

### Effective masses

The mass that counts for conduction averages over every valley and band that the carriers occupy. With one time τ between collisions, σ = ne²τ/m, so the calculated σ/τ and n give the tensor 1/m without any knowledge of τ.

For holes at 300 K, BoltzTraP2 returned these densities and conductivities, with σ/τ in 10¹⁶ S/(m s):

| Fermi level into the band (eV) | Holes per cm³ | xx | xy | xz | yy | yz | zz |
| --- | --- | --- | --- | --- | --- | --- | --- |
| −0.280 | 1.15×10¹⁶ | 0.0125 | 0.0007 | 0.0018 | 0.0024 | −0.0005 | 0.0022 |
| −0.260 | 2.49×10¹⁶ | 0.0272 | 0.0015 | 0.0040 | 0.0051 | −0.0011 | 0.0048 |
| −0.240 | 5.39×10¹⁶ | 0.0589 | 0.0033 | 0.0086 | 0.0111 | −0.0023 | 0.0105 |
| −0.220 | 1.17×10¹⁷ | 0.1277 | 0.0072 | 0.0187 | 0.0240 | −0.0050 | 0.0227 |
| −0.200 | 2.53×10¹⁷ | 0.2767 | 0.0156 | 0.0405 | 0.0521 | −0.0108 | 0.0491 |
| −0.180 | 5.49×10¹⁷ | 0.5996 | 0.0337 | 0.0878 | 0.1128 | −0.0234 | 0.1065 |
| −0.160 | 1.19×10¹⁸ | 1.2991 | 0.0731 | 0.1902 | 0.2445 | −0.0507 | 0.2306 |
| −0.140 | 2.58×10¹⁸ | 2.8131 | 0.1582 | 0.4118 | 0.5292 | −0.1097 | 0.4994 |
| −0.120 | 5.58×10¹⁸ | 6.0840 | 0.3424 | 0.8899 | 1.1442 | −0.2370 | 1.0802 |
| −0.100 | 1.20×10¹⁹ | 13.1238 | 0.7393 | 1.9171 | 2.4661 | −0.5095 | 2.3303 |
| −0.080 | 2.59×10¹⁹ | 28.1527 | 1.5896 | 4.1005 | 5.2811 | −1.0854 | 4.9998 |
| −0.060 | 5.53×10¹⁹ | 59.6953 | 3.3865 | 8.6412 | 11.1581 | −2.2682 | 10.6058 |

Between those rows, the 1.0×10¹⁷ holes per cm³ of a net doping of 10¹⁷ have this σ/τ, in the same unit:

```
    0.109245     0.006142     0.015999
    0.006142     0.020559    -0.004267
    0.015999    -0.004267     0.019395
```

Dividing by ne²/mₑ = 0.2818, also in that unit, gives 1/m in 1/mₑ:

```
    0.38768     0.02180     0.05677
    0.02180     0.07296    -0.01514
    0.05677    -0.01514     0.06883
```

Its principal masses are 2.5 along (0.98, 0.06, 0.17), 12 along (0.05, 0.81, −0.58) and 22 along (−0.17, 0.58, 0.80). The conductivity mass of grains side by side is their harmonic mean, 5.67 mₑ. The Fermi level lies 0.224 eV from the edge, inside the gap, where one parabolic band of free electrons would hold 4.33×10¹⁵ per cm³. The density-of-states mass is therefore (1.00×10¹⁷/4.33×10¹⁵)^(2/3) = 8.12 mₑ.

With four different tenths of the k-points left out of the fit, though never the two at the edges, the conductivity mass is 5.671, 5.665, 5.635 and 5.668. Its largest change, 0.031 mₑ, is taken as the error from the sampling.

For electrons at 300 K, BoltzTraP2 returned these densities and conductivities, with σ/τ in 10¹⁶ S/(m s):

| Fermi level into the band (eV) | Electrons per cm³ | xx | xy | xz | yy | yz | zz |
| --- | --- | --- | --- | --- | --- | --- | --- |
| −0.288 | 1.20×10¹⁶ | 0.0313 | 0.0000 | 0.0000 | 0.0000 | 0.0000 | 0.0001 |
| −0.268 | 2.60×10¹⁶ | 0.0677 | 0.0000 | 0.0000 | 0.0000 | 0.0000 | 0.0001 |
| −0.248 | 5.64×10¹⁶ | 0.1468 | −0.0001 | 0.0001 | 0.0001 | 0.0000 | 0.0003 |
| −0.228 | 1.22×10¹⁷ | 0.3183 | −0.0001 | 0.0002 | 0.0002 | 0.0001 | 0.0006 |
| −0.208 | 2.65×10¹⁷ | 0.6898 | −0.0003 | 0.0004 | 0.0005 | 0.0002 | 0.0012 |
| −0.188 | 5.74×10¹⁷ | 1.4950 | −0.0006 | 0.0009 | 0.0010 | 0.0004 | 0.0027 |
| −0.168 | 1.24×10¹⁸ | 3.2391 | −0.0012 | 0.0019 | 0.0022 | 0.0008 | 0.0058 |
| −0.148 | 2.70×10¹⁸ | 7.0139 | −0.0026 | 0.0042 | 0.0047 | 0.0018 | 0.0125 |
| −0.128 | 5.83×10¹⁸ | 15.1697 | −0.0056 | 0.0091 | 0.0101 | 0.0039 | 0.0270 |
| −0.108 | 1.26×10¹⁹ | 32.7246 | −0.0120 | 0.0195 | 0.0217 | 0.0083 | 0.0580 |
| −0.088 | 2.70×10¹⁹ | 70.2065 | −0.0255 | 0.0415 | 0.0461 | 0.0177 | 0.1235 |
| −0.068 | 5.73×10¹⁹ | 148.8830 | −0.0527 | 0.0859 | 0.0958 | 0.0368 | 0.2580 |

Between those rows, the 1.0×10¹⁷ electrons per cm³ of a net doping of 10¹⁷ have this σ/τ, in the same unit:

```
    0.260244    -0.000096     0.000157
   -0.000096     0.000174     0.000067
    0.000157     0.000067     0.000464
```

Dividing by ne²/mₑ = 0.2818, also in that unit, gives 1/m in 1/mₑ:

```
    0.92353    -0.00034     0.00056
   -0.00034     0.00062     0.00024
    0.00056     0.00024     0.00165
```

Its principal masses are 1.1 along [1 0 0], over 30 along (0.00, 0.21, 0.98) and over 30 along (0.00, 0.98, −0.21). The conductivity mass of grains side by side is their harmonic mean, 3.24 mₑ. The Fermi level lies 0.233 eV from the edge, inside the gap, where one parabolic band of free electrons would hold 3.01×10¹⁵ per cm³. The density-of-states mass is therefore (1.00×10¹⁷/3.01×10¹⁵)^(2/3) = 10.3 mₑ.

With four different tenths of the k-points left out of the fit, though never the two at the edges, the conductivity mass is 3.241, 3.242, 3.241 and 3.242. Its largest change, 0.0016 mₑ, is taken as the error from the sampling. BoltzTraP2's four fits and sums, for both carriers, took 43 s on 4 CPUs (Intel Xeon @ 2.80GHz).

Hotter carriers reach further from the edge, where a band is no longer a parabola and other valleys begin:

| Carriers | T (K) | Lightest | Middle | Heaviest | Conductivity mass | Density-of-states mass |
| --- | --- | --- | --- | --- | --- | --- |
| holes | 300 | 2.51 | 11.7 | 21.9 | 5.67 | 8.12 |
| holes | 600 | 4.48 | 19.7 | over 30 | 9.76 | 8.15 |
| holes | 900 | 6.65 | 26.0 | over 30 | 13.9 | 7.72 |
| electrons | 300 | 1.08 | over 30 | over 30 | 3.24 | 10.3 |
| electrons | 600 | 1.21 | over 30 | over 30 | 3.63 | 7.17 |
| electrons | 900 | 1.40 | over 30 | over 30 | 4.18 | 5.81 |

### The undoped crystal

A band holds carriers as N = 2(m kT/2πħ²)^(3/2) levels at its edge would, with m the density-of-states mass above. Heat then excites nᵢ = √(N_c N_v) exp(−E_g/2kT) of each kind. The gap is 2.148 eV, as these bands have it, and is kept at its value for atoms at rest.

| T (K) | N_c (per cm³) | N_v (per cm³) | E_g/2kT | nᵢ (per cm³) | Fermi level above the valence top (eV) |
| --- | --- | --- | --- | --- | --- |
| 300 | 8.34×10²⁰ | 5.80×10²⁰ | 41.55 | 628 | 1.069 |
| 600 | 1.36×10²¹ | 1.65×10²¹ | 20.77 | 1.43×10¹² | 1.079 |
| 900 | 1.82×10²¹ | 2.80×10²¹ | 13.85 | 2.18×10¹⁵ | 1.091 |

### Limits

A mass's error bar is its largest change when a tenth of the k-points is left out of the fit. That covers the sampling alone, and not the functional or the model. Spin–orbit coupling is left out of S15, though heavy elements make up much of a band edge in the run that relaxed the cell, so that side's mass is uncertain. Spin–orbit coupling is left out, though it's strong in the open f shell of Yb. So the moments are of spin alone, and wherever f states carry the current these values may be off by far more than their error bars. Any open shell's filling is the one in which the run settled, and wasn't compared with others. No Boltzmann mobility is given. Moments that heat has disordered would scatter the carriers and change their bands, which this calculation leaves out. Whether the crystal can be doped is a question for its defects.

## Thermoelectric transport in YbVPSe2NO13 (S15)

The bands are VASP's, in r²SCAN, with a Hubbard U where the polymorph has one.

The values are those of state S15, which stands for the polymorph. The bands, and any rates of scattering, are those of the calculation of the carriers.

### From the bands alone

The Seebeck coefficient S is the mean entropy that a carrier takes with it, over its charge. It depends on how the time between collisions changes with energy, and not on its size, so with few carriers, all of one kind, the bands nearly settle it. Rigid bands are filled to each doping. Two simple models show how much it hangs on the scattering: one time for all carriers, and a rate in proportion to the density of states, as sound waves give. σ/τ is the conductivity for each second of that one time. A mean S is tr(σS)/tr σ, in which each direction counts by its conductivity, so off-diagonal terms can put it outside the three entries shown. The second model's rate can turn the sign of S, which is that model's doing and no prediction. Where heat excites about as many carriers as the doping gives, electrons and holes cancel in S, which then hangs on the gap and on the ratio of their times.

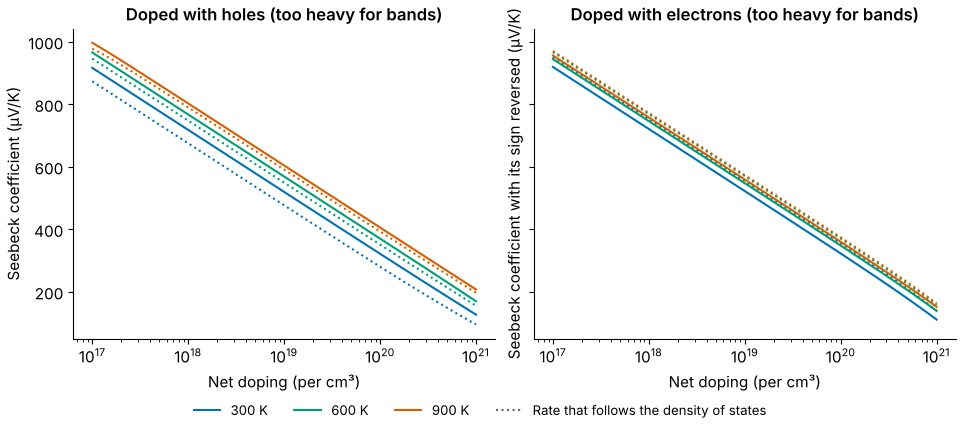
The Seebeck coefficient of YbVPSe2NO13 (S15) from its bands alone, for grains side by side. Solid lines give every carrier the same time between collisions, and dotted ones a rate of scattering in proportion to the density of states. Where the carriers are too heavy for bands, the values are only formal.

With holes, which are too heavy for band transport, so that these are formal values, BoltzTraP2's sums give the following, with S in μV/K:

| T (K) | Net doping per cm³ | Fermi level into the band (eV) | S xx | S yy | S zz | Mean S | Mean S in the second model | σ/τ (S/(m s)) |
| --- | --- | --- | --- | --- | --- | --- | --- | --- |
| 300 | 10¹⁷ | −0.224 | +921 | +911 | +937 | +917 | +874 | 4.97×10¹⁴ |
| 300 | 3×10¹⁷ | −0.196 | +827 | +816 | +843 | +822 | +779 | 1.49×10¹⁵ |
| 300 | 10¹⁸ | −0.164 | +723 | +713 | +739 | +718 | +675 | 4.97×10¹⁵ |
| 300 | 3×10¹⁸ | −0.136 | +628 | +618 | +644 | +624 | +581 | 1.49×10¹⁶ |
| 300 | 10¹⁹ | −0.105 | +525 | +514 | +541 | +520 | +477 | 4.96×10¹⁶ |
| 300 | 3×10¹⁹ | −0.076 | +430 | +420 | +446 | +425 | +383 | 1.48×10¹⁷ |
| 300 | 10²⁰ | −0.044 | +326 | +317 | +343 | +322 | +281 | 4.87×10¹⁷ |
| 300 | 3×10²⁰ | −0.013 | +232 | +226 | +249 | +228 | +190 | 1.40×10¹⁸ |
| 300 | 10²¹ | +0.028 | +127 | +133 | +149 | +127 | +96 | 4.02×10¹⁸ |
| 600 | 10¹⁷ | −0.502 | +961 | +985 | +986 | +966 | +946 | 2.89×10¹⁴ |
| 600 | 3×10¹⁷ | −0.445 | +866 | +890 | +891 | +871 | +852 | 8.66×10¹⁴ |
| 600 | 10¹⁸ | −0.383 | +763 | +786 | +787 | +768 | +748 | 2.89×10¹⁵ |
| 600 | 3×10¹⁸ | −0.326 | +668 | +692 | +692 | +673 | +653 | 8.66×10¹⁵ |
| 600 | 10¹⁹ | −0.264 | +564 | +588 | +589 | +569 | +550 | 2.88×10¹⁶ |
| 600 | 3×10¹⁹ | −0.207 | +469 | +493 | +494 | +474 | +455 | 8.62×10¹⁶ |
| 600 | 10²⁰ | −0.144 | +365 | +390 | +390 | +371 | +351 | 2.84×10¹⁷ |
| 600 | 3×10²⁰ | −0.085 | +270 | +296 | +295 | +275 | +257 | 8.27×10¹⁷ |
| 600 | 10²¹ | −0.015 | +163 | +196 | +190 | +170 | +156 | 2.47×10¹⁸ |
| 900 | 10¹⁷ | −0.794 | +986 | +1032 | +1016 | +997 | +978 | 2.03×10¹⁴ |
| 900 | 3×10¹⁷ | −0.709 | +897 | +938 | +922 | +906 | +893 | 6.08×10¹⁴ |
| 900 | 10¹⁸ | −0.615 | +794 | +834 | +818 | +803 | +790 | 2.03×10¹⁵ |
| 900 | 3×10¹⁸ | −0.530 | +699 | +739 | +723 | +708 | +695 | 6.08×10¹⁵ |
| 900 | 10¹⁹ | −0.437 | +596 | +636 | +619 | +604 | +592 | 2.02×10¹⁶ |
| 900 | 3×10¹⁹ | −0.351 | +501 | +541 | +525 | +510 | +497 | 6.06×10¹⁶ |
| 900 | 10²⁰ | −0.257 | +397 | +438 | +421 | +406 | +393 | 2.00×10¹⁷ |
| 900 | 3×10²⁰ | −0.170 | +302 | +344 | +326 | +311 | +299 | 5.87×10¹⁷ |
| 900 | 10²¹ | −0.069 | +198 | +243 | +222 | +208 | +197 | 1.81×10¹⁸ |

With four different tenths of the k-points left out of the fit, the mean S at 300 K and 10¹⁹ holes per cm³ is +519.5, +519.7, +519.4 and +520.0.

With electrons, which are too heavy for band transport, so that these are formal values, BoltzTraP2's sums give the following, with S in μV/K:

| T (K) | Net doping per cm³ | Fermi level into the band (eV) | S xx | S yy | S zz | Mean S | Mean S in the second model | σ/τ (S/(m s)) |
| --- | --- | --- | --- | --- | --- | --- | --- | --- |
| 300 | 10¹⁷ | −0.233 | −920 | −843 | −864 | −920 | −951 | 8.70×10¹⁴ |
| 300 | 3×10¹⁷ | −0.205 | −825 | −748 | −769 | −825 | −856 | 2.61×10¹⁵ |
| 300 | 10¹⁸ | −0.174 | −721 | −645 | −665 | −721 | −753 | 8.70×10¹⁵ |
| 300 | 3×10¹⁸ | −0.145 | −627 | −550 | −571 | −626 | −658 | 2.61×10¹⁶ |
| 300 | 10¹⁹ | −0.114 | −523 | −446 | −467 | −523 | −554 | 8.69×10¹⁶ |
| 300 | 3×10¹⁹ | −0.085 | −428 | −351 | −372 | −428 | −459 | 2.61×10¹⁷ |
| 300 | 10²⁰ | −0.053 | −323 | −246 | −268 | −323 | −354 | 8.66×10¹⁷ |
| 300 | 3×10²⁰ | −0.021 | −225 | −147 | −172 | −225 | −256 | 2.58×10¹⁸ |
| 300 | 10²¹ | +0.027 | −111 | −34 | −71 | −111 | −140 | 8.25×10¹⁸ |
| 600 | 10¹⁷ | −0.492 | −945 | −891 | −928 | −945 | −967 | 7.76×10¹⁴ |
| 600 | 3×10¹⁷ | −0.435 | −850 | −797 | −834 | −850 | −873 | 2.33×10¹⁵ |
| 600 | 10¹⁸ | −0.373 | −746 | −693 | −730 | −746 | −769 | 7.76×10¹⁵ |
| 600 | 3×10¹⁸ | −0.316 | −652 | −598 | −635 | −652 | −674 | 2.33×10¹⁶ |
| 600 | 10¹⁹ | −0.254 | −548 | −494 | −532 | −548 | −570 | 7.75×10¹⁶ |
| 600 | 3×10¹⁹ | −0.197 | −453 | −400 | −437 | −453 | −475 | 2.32×10¹⁷ |
| 600 | 10²⁰ | −0.133 | −348 | −296 | −334 | −348 | −371 | 7.71×10¹⁷ |
| 600 | 3×10²⁰ | −0.071 | −251 | −200 | −241 | −251 | −273 | 2.29×10¹⁸ |
| 600 | 10²¹ | +0.011 | −139 | −101 | −147 | −139 | −158 | 7.25×10¹⁸ |
| 900 | 10¹⁷ | −0.761 | −956 | −785 | −935 | −956 | −971 | 6.74×10¹⁴ |
| 900 | 3×10¹⁷ | −0.676 | −862 | −848 | −883 | −862 | −876 | 2.02×10¹⁵ |
| 900 | 10¹⁸ | −0.582 | −758 | −764 | −785 | −758 | −772 | 6.74×10¹⁵ |
| 900 | 3×10¹⁸ | −0.497 | −663 | −671 | −690 | −663 | −678 | 2.02×10¹⁶ |
| 900 | 10¹⁹ | −0.404 | −560 | −567 | −587 | −560 | −574 | 6.73×10¹⁶ |
| 900 | 3×10¹⁹ | −0.318 | −465 | −473 | −492 | −465 | −479 | 2.02×10¹⁷ |
| 900 | 10²⁰ | −0.223 | −360 | −371 | −389 | −360 | −374 | 6.68×10¹⁷ |
| 900 | 3×10²⁰ | −0.132 | −263 | −281 | −297 | −263 | −277 | 1.97×10¹⁸ |
| 900 | 10²¹ | −0.018 | −152 | −201 | −203 | −152 | −163 | 6.16×10¹⁸ |

With four different tenths of the k-points left out of the fit, the mean S at 300 K and 10¹⁹ electrons per cm³ is −522.6, −522.6, −522.6 and −522.6.

### Limits

The error bar on a Seebeck coefficient from the bands alone is its largest change when a tenth of the k-points is left out of the fit. That covers the sampling alone, and not the functional or the model. Spin–orbit coupling is left out of S15, though heavy elements make up much of a band edge in the run that relaxed the cell, so that side's mass is uncertain. U − J is 5.1 eV on Yb f, as fixed by matching HSE06's moment in this compound. The moments were started parallel, which needn't be the lowest order, and the cell ended with 1.0 μB. That state is kept at every temperature. That parts the two spins' edges by 3 meV for holes and 0 meV for electrons. Once heat disorders the moments both spins would count alike, which can double a band's effective density of states and add up to (k/e) ln 2 to the size of its Seebeck coefficient. Spin–orbit coupling is left out, though it's strong in the open f shell of Yb. So the moments are of spin alone, and wherever f states carry the current these values may be off by far more than their error bars. Any open shell's filling is the one in which the run settled, and wasn't compared with others. No power factor is given. Moments that heat has disordered would scatter the carriers and change their bands, which this calculation leaves out. The holes are so heavy that they may hop, and the Seebeck coefficient of a band then doesn't apply. The electrons are so heavy that they may hop, and the Seebeck coefficient of a band then doesn't apply. The bands are taken as rigid, and as they are at 0 K. Whether the crystal can be doped so far, or survives these temperatures, isn't decided here.
